# Simulated properties of KY6AgAuBr21, polymorph F3-1

The nominal charges in KY6AgAuBr21 are K +1, Y +3, Ag +1, Au +1 and Br -1. A structure search gave the polymorphs and their orderings their names. “The learned potential” is the interatomic potential of that search. Our DFT code, like VASP, is a plane-wave DFT code. These logs supplement a report on the compound, whose other calculations supply the inputs that aren't derived here.

F3-1, an ordered state, as relaxed in r²SCAN+rVV10 with no U, in fractional coordinates:
P1; a 10.847, b 12.171, c 15.876, α 82.6, β 84.6, γ 76.2
K 0.975 0.177 0.287
K 0.017 0.493 0.358
Y 0.220 0.349 0.125
Y 0.775 0.309 0.524
Y 0.365 0.255 0.891
Y 0.637 0.400 0.764
Y 0.227 0.693 0.467
Y 0.786 0.646 0.849
Y 0.363 0.596 0.223
Y 0.645 0.727 0.088
Y 0.203 0.020 0.805
Y 0.786 0.970 0.176
Y 0.354 0.939 0.565
Y 0.631 0.067 0.421
Ag 0.046 0.101 0.050
Ag 0.953 0.497 0.598
Au 0.994 0.828 0.814
Au 0.007 0.678 0.669
Br 0.773 0.873 0.781
Br 0.976 0.102 0.888
Br 0.032 0.531 0.789
Br 0.210 0.788 0.858
Br 0.752 0.083 0.567
Br 0.879 0.306 0.684
Br 0.320 0.376 0.279
Br 0.462 0.277 0.043
Br 0.674 0.288 0.371
Br 0.538 0.384 0.610
Br 0.243 0.578 0.080
Br 0.124 0.343 0.968
Br 0.391 0.477 0.830
Br 0.613 0.180 0.823
Br 0.805 0.190 0.128
Br 0.974 0.420 0.186
Br 0.023 0.883 0.109
Br 0.217 0.123 0.163
Br 0.756 0.422 0.906
Br 0.884 0.651 0.004
Br 0.339 0.710 0.613
Br 0.459 0.602 0.381
Br 0.668 0.621 0.705
Br 0.546 0.719 0.932
Br 0.247 0.920 0.415
Br 0.132 0.707 0.306
Br 0.398 0.810 0.158
Br 0.607 0.511 0.153
Br 0.774 0.538 0.483
Br 0.978 0.795 0.534
Br 0.022 0.247 0.462
Br 0.190 0.478 0.521
Br 0.756 0.743 0.235
Br 0.868 0.959 0.344
Br 0.342 0.032 0.943
Br 0.448 0.940 0.720
Br 0.660 0.952 0.036
Br 0.544 0.057 0.265
Br 0.245 0.239 0.747
Br 0.113 0.016 0.646
Br 0.390 0.153 0.496
Br 0.599 0.854 0.493
K has 6 Br at 3.09–3.44 Å; Y has 6 Br at 2.70–2.90 Å; Ag has 3 or 4 Br at 2.71–2.82 Å; Au has 2 Br at 2.42–2.43 Å.
By those neighbours, the K polyhedra share edges with one another and form isolated groups; the Y polyhedra share edges with one another and form chains; no two Ag share an anion; no two Au share an anion. All the bonds between cations and anions together form sheets.

A calculation below may use another cell or other axes, or relax the structure again.

## Charges and bonding of KY6AgAuBr21 in polymorph F3-1

It is one ordered structure, in space group P1.

Bader's analysis divides space at the surfaces across which the electron density has no gradient, so that each nucleus has a basin. The basins were found in the density of all electrons, rebuilt from the projector-augmented waves, with the weights of Yu and Trinkle in critic2. The smooth valence density was then added up in them, since a grid can't resolve the cusps at the nuclei.

The cell has 60 atoms, and these vectors in Å, which fix the axes x, y and z and all fractional coordinates: a₁ = (10.8467, -0.0501, 0.0363); a₂ = (2.9511, 11.8082, 0.0326); a₃ = (1.4505, 1.6906, 15.7186). The density is that of r²SCAN+rVV10 in VASP at 600 eV, on a 2×2×1 mesh of k-points, and is tabulated on a grid of 192×216×270 points.

```
       N       E                     dE             d eps       ncg     rms          rms(c)
DAV:   1    -0.105401106478E+04   -0.10540E+04   -0.11660E+01  3432   0.116E+01    0.587E+00
DAV:   2    -0.105389996232E+04    0.11110E+00   -0.10726E+00  4432   0.418E+00    0.319E+00
DAV:   3    -0.105385531262E+04    0.44650E-01   -0.45736E-01  4392   0.293E+00    0.253E+00
DAV:   4    -0.105385836869E+04   -0.30561E-02   -0.72310E-02  4104   0.875E-01    0.238E+00
DAV:   5    -0.105385594538E+04    0.24233E-02   -0.25190E-02  4088   0.160E+00    0.113E+00
DAV:   6    -0.105385878342E+04   -0.28380E-02   -0.45658E-02  4552   0.846E-01    0.873E-01
DAV:   7    -0.105385410860E+04    0.46748E-02   -0.92751E-03  4256   0.935E-01    0.744E-01
DAV:   8    -0.105385412388E+04   -0.15274E-04   -0.11868E-02  4520   0.413E-01    0.335E-01
DAV:   9    -0.105385431817E+04   -0.19429E-03   -0.70892E-04  4152   0.110E-01    0.203E-01
DAV:  10    -0.105385429552E+04    0.22650E-04   -0.30858E-04  3336   0.177E-01    0.636E-02
DAV:  11    -0.105385432586E+04   -0.30339E-04   -0.44010E-04  4288   0.864E-02    0.317E-02
DAV:  12    -0.105385432355E+04    0.23041E-05   -0.23255E-05  1936   0.270E-02
   1 F= -.10538543E+04 E0= -.10538543E+04  d E =-.415989E-15
```

This is critic2's table, with the atoms in order of atomic number. Volumes are in bohr³, each of 0.14818 Å³. The last column has the valence electrons in each basin, and the columns cp, ncp and mult, which label the sites, aren't used. Nor are Pop and Lap, the sums of the whole density and its Laplacian, which the cusps spoil.

```
* Integrated atomic properties
# Integrable properties 1 to 4
# Id   cp   ncp   Name  Z   mult     Volume            Pop             Lap          electrons
  1    1    1      K    19  --   1.43515476E+02  1.78251284E+01  8.65119166E-02  8.16998405E+00
  2    2    2      K    19  --   1.43790603E+02  1.77489181E+01 -2.25035869E-01  8.16798579E+00
  3    3    3      Br   35  --   2.50249188E+02  3.40953431E+01  7.17182801E-01  7.41173798E+00
  4    4    4      Br   35  --   2.74285834E+02  3.47268578E+01 -5.14822007E-01  7.62841391E+00
  5    5    5      Br   35  --   2.29890180E+02  3.62638305E+01  5.90821822E-01  7.40618987E+00
  6    6    6      Br   35  --   2.63421051E+02  3.47214641E+01  6.88306728E-01  7.43075939E+00
  7    7    7      Br   35  --   2.80321687E+02  3.55903399E+01  9.72131376E-02  7.70079286E+00
  8    8    8      Br   35  --   2.43554870E+02  3.52003393E+01  8.65761572E-02  7.65785558E+00
  9    9    9      Br   35  --   2.84370276E+02  3.46639017E+01 -1.59858432E-01  7.72408033E+00
  10   10   10     Br   35  --   2.74919052E+02  3.44677519E+01  9.43912603E-02  7.69584487E+00
  11   11   11     Br   35  --   2.81600482E+02  3.47170684E+01 -1.44012921E-01  7.71797567E+00
  12   12   12     Br   35  --   2.77320409E+02  3.71750131E+01 -1.63759228E-01  7.69822152E+00
  13   13   13     Br   35  --   2.85320537E+02  3.42999624E+01  2.66765152E-02  7.69556640E+00
  14   14   14     Br   35  --   2.48662151E+02  3.63681469E+01  4.67312433E-02  7.68777311E+00
  15   15   15     Br   35  --   2.79482017E+02  5.66858945E+01  1.33124167E+00  7.68652190E+00
  16   16   16     Br   35  --   2.80749172E+02  3.54668433E+01  3.28731878E-02  7.68370046E+00
  17   17   17     Br   35  --   2.76208532E+02  3.43050480E+01 -1.90060040E-01  7.66114075E+00
  18   18   18     Br   35  --   2.86084403E+02  3.75332976E+01 -6.16350097E-02  7.72920178E+00
  19   19   19     Br   35  --   2.80828308E+02  3.42908679E+01  5.58469615E-01  7.64252717E+00
  20   20   20     Br   35  --   2.72764056E+02  3.46233726E+01 -7.58084118E-02  7.66173783E+00
  21   21   21     Br   35  --   2.79165188E+02  3.53245018E+01 -1.59494602E-01  7.68733792E+00
  22   22   22     Br   35  --   2.65695063E+02  3.47515397E+01  2.93520442E-01  7.68188045E+00
  23   23   23     Br   35  --   2.66576505E+02  3.45752569E+01  4.98848667E-01  7.68730648E+00
  24   24   24     Br   35  --   2.82064682E+02  3.84444779E+01  1.01474373E-01  7.69571020E+00
  25   25   25     Br   35  --   2.55000230E+02  3.46183385E+01 -4.25820094E-01  7.69184801E+00
  26   26   26     Br   35  --   2.70784557E+02  3.67823141E+01  2.54628353E-01  7.69143252E+00
  27   27   27     Br   35  --   2.94753917E+02  3.56595116E+01  2.39008930E-02  7.70711775E+00
  28   28   28     Br   35  --   2.58837312E+02  3.43002028E+01  1.29085965E-01  7.71531908E+00
  29   29   29     Br   35  --   2.79117526E+02  3.43592078E+01  2.36204439E-01  7.67985219E+00
  30   30   30     Br   35  --   2.85152579E+02  3.43731623E+01  1.46114384E-01  7.68632055E+00
  31   31   31     Br   35  --   2.70838950E+02  3.48329640E+01 -1.98956582E-01  7.64132658E+00
  32   32   32     Br   35  --   2.46175035E+02  3.72710424E+01 -2.66822468E-01  7.43604146E+00
  33   33   33     Br   35  --   2.85327373E+02  3.45705244E+01  5.42100498E-01  7.72804897E+00
  34   34   34     Br   35  --   2.70314940E+02  3.42427067E+01  2.86206275E-01  7.63657261E+00
  35   35   35     Br   35  --   2.96213675E+02  3.45386633E+01 -1.55661912E-01  7.71393585E+00
  36   36   36     Br   35  --   2.58951196E+02  3.56588289E+01  1.29779723E-02  7.72160050E+00
  37   37   37     Br   35  --   2.55237354E+02  3.44426132E+01  4.19375172E-01  7.69042004E+00
  38   38   38     Br   35  --   2.68521881E+02  3.49296763E+01 -2.18144762E-01  7.69821781E+00
  39   39   39     Br   35  --   2.74791242E+02  3.43679892E+01  3.32081546E-01  7.68715457E+00
  40   40   40     Br   35  --   2.85061367E+02  3.43289173E+01 -2.26394335E-01  7.70325085E+00
  41   41   41     Br   35  --   2.79855507E+02  3.44128762E+01  3.09868370E-02  7.69973711E+00
  42   42   42     Br   35  --   2.62230657E+02  3.43527298E+01 -1.87002844E-01  7.69167943E+00
  43   43   43     Br   35  --   2.88227026E+02  4.87679213E+01 -5.93974824E-01  7.68872075E+00
  44   44   44     Br   35  --   2.82069178E+02  3.52453888E+01 -6.08735103E-02  7.68638606E+00
  45   45   45     Y    39  --   1.00493639E+02  3.54842770E+01 -5.87697047E-02  8.92736030E+00
  46   46   46     Y    39  --   1.00232594E+02  3.55634995E+01  2.75394172E-01  8.92879681E+00
  47   47   47     Y    39  --   1.00167158E+02  3.64606472E+01 -2.86046942E-01  8.92577075E+00
  48   48   48     Y    39  --   1.00230948E+02  3.54941339E+01 -5.19345767E-02  8.92550953E+00
  49   49   49     Y    39  --   1.00520388E+02  3.56593398E+01 -3.01251488E-01  8.92299896E+00
  50   50   50     Y    39  --   9.93236079E+01  3.55593161E+01 -8.96014617E-02  8.92748275E+00
  51   51   51     Y    39  --   1.00989504E+02  3.61481158E+01 -2.99581548E-02  8.92053326E+00
  52   52   52     Y    39  --   1.00340120E+02  3.63341709E+01 -4.42962990E-01  8.92220400E+00
  53   53   53     Y    39  --   1.00528805E+02  3.57682322E+01  1.96424341E-02  8.92656948E+00
  54   54   54     Y    39  --   1.01179578E+02  3.55182813E+01  1.99011006E-01  8.93065571E+00
  55   55   55     Y    39  --   1.00386208E+02  3.60180276E+01 -2.16488475E-01  8.92189039E+00
  56   56   56     Y    39  --   1.00886334E+02  3.55881498E+01  1.34856518E-01  8.92021193E+00
  57   57   57     Ag   47  --   1.49888422E+02  4.56824472E+01  4.59045411E-01  1.84914542E+01
  58   58   58     Ag   47  --   1.48286013E+02  4.49384334E+01  3.11976030E-01  1.85177631E+01
  59   59   59     Au   79  --   1.95946870E+02  7.80796064E+01 -3.67396696E+00  1.88444679E+01
  60   60   60     Au   79  --   1.76908150E+02  7.45370176E+01  1.14691160E-01  1.88411021E+01
------------------------------------------------------------------------------------------------
  Sum                            1.35946096E+04  2.21875444E+03 -9.85327098E-12  5.20000000E+02
```

critic2 took 43.7 s, reading the grids included, with 16 threads (AMD EPYC).

The basins hold 520.000 of the cell's 520 valence electrons, and fill 2014.51 of its 2014.51 Å³. An atom's charge is the valence count that the calculation gives it, less the electrons N in its basin. Its radius is that of a sphere of the basin's volume.

| Site | Atoms | Fractional position | Valence | N | Charge (e) | Volume (Å³) | Radius (Å) |
| --- | --- | --- | --- | --- | --- | --- | --- |
| K1 | 1 | 0.975 0.177 0.287 | 9 | 8.170 | +0.830 | 21.27 | 1.72 |
| K2 | 1 | 0.017 0.493 0.358 | 9 | 8.168 | +0.832 | 21.31 | 1.72 |
| Y1 | 1 | 0.220 0.349 0.125 | 11 | 8.927 | +2.073 | 14.89 | 1.53 |
| Y2 | 1 | 0.775 0.309 0.524 | 11 | 8.929 | +2.071 | 14.85 | 1.52 |
| Y3 | 1 | 0.365 0.255 0.891 | 11 | 8.926 | +2.074 | 14.84 | 1.52 |
| Y4 | 1 | 0.637 0.400 0.764 | 11 | 8.925 | +2.075 | 14.85 | 1.52 |
| Y5 | 1 | 0.227 0.693 0.467 | 11 | 8.923 | +2.077 | 14.90 | 1.53 |
| Y6 | 1 | 0.786 0.646 0.849 | 11 | 8.928 | +2.072 | 14.72 | 1.52 |
| Y7 | 1 | 0.363 0.596 0.223 | 11 | 8.921 | +2.079 | 14.97 | 1.53 |
| Y8 | 1 | 0.645 0.727 0.088 | 11 | 8.922 | +2.078 | 14.87 | 1.53 |
| Y9 | 1 | 0.203 0.019 0.805 | 11 | 8.927 | +2.073 | 14.90 | 1.53 |
| Y10 | 1 | 0.786 0.970 0.176 | 11 | 8.931 | +2.069 | 14.99 | 1.53 |
| Y11 | 1 | 0.354 0.939 0.565 | 11 | 8.922 | +2.078 | 14.88 | 1.53 |
| Y12 | 1 | 0.631 0.067 0.421 | 11 | 8.920 | +2.080 | 14.95 | 1.53 |
| Ag1 | 1 | 0.046 0.101 0.050 | 19 | 18.491 | +0.509 | 22.21 | 1.74 |
| Ag2 | 1 | 0.953 0.497 0.598 | 19 | 18.518 | +0.482 | 21.97 | 1.74 |
| Au1 | 1 | 0.994 0.828 0.814 | 19 | 18.845 | +0.155 | 29.04 | 1.91 |
| Au2 | 1 | 0.007 0.678 0.669 | 19 | 18.841 | +0.159 | 26.22 | 1.84 |
| Br1 | 1 | 0.773 0.873 0.780 | 7 | 7.412 | -0.412 | 37.08 | 2.07 |
| Br2 | 1 | 0.976 0.102 0.888 | 7 | 7.628 | -0.628 | 40.64 | 2.13 |
| Br3 | 1 | 0.032 0.531 0.789 | 7 | 7.406 | -0.406 | 34.07 | 2.01 |
| Br4 | 1 | 0.210 0.788 0.858 | 7 | 7.431 | -0.431 | 39.03 | 2.10 |
| Br5 | 1 | 0.752 0.083 0.567 | 7 | 7.701 | -0.701 | 41.54 | 2.15 |
| Br6 | 1 | 0.879 0.306 0.684 | 7 | 7.658 | -0.658 | 36.09 | 2.05 |
| Br7 | 1 | 0.320 0.376 0.279 | 7 | 7.724 | -0.724 | 42.14 | 2.16 |
| Br8 | 1 | 0.462 0.277 0.043 | 7 | 7.696 | -0.696 | 40.74 | 2.13 |
| Br9 | 1 | 0.674 0.288 0.371 | 7 | 7.718 | -0.718 | 41.73 | 2.15 |
| Br10 | 1 | 0.538 0.384 0.610 | 7 | 7.698 | -0.698 | 41.09 | 2.14 |
| Br11 | 1 | 0.243 0.578 0.080 | 7 | 7.696 | -0.696 | 42.28 | 2.16 |
| Br12 | 1 | 0.124 0.343 0.968 | 7 | 7.688 | -0.688 | 36.85 | 2.06 |
| Br13 | 1 | 0.391 0.477 0.830 | 7 | 7.686 | -0.686 | 41.41 | 2.15 |
| Br14 | 1 | 0.613 0.180 0.823 | 7 | 7.684 | -0.684 | 41.60 | 2.15 |
| Br15 | 1 | 0.805 0.190 0.128 | 7 | 7.661 | -0.661 | 40.93 | 2.14 |
| Br16 | 1 | 0.974 0.420 0.186 | 7 | 7.729 | -0.729 | 42.39 | 2.16 |
| Br17 | 1 | 0.023 0.883 0.109 | 7 | 7.643 | -0.643 | 41.61 | 2.15 |
| Br18 | 1 | 0.217 0.123 0.163 | 7 | 7.662 | -0.662 | 40.42 | 2.13 |
| Br19 | 1 | 0.756 0.422 0.906 | 7 | 7.687 | -0.687 | 41.37 | 2.15 |
| Br20 | 1 | 0.884 0.651 0.004 | 7 | 7.682 | -0.682 | 39.37 | 2.11 |
| Br21 | 1 | 0.339 0.710 0.613 | 7 | 7.687 | -0.687 | 39.50 | 2.11 |
| Br22 | 1 | 0.459 0.602 0.381 | 7 | 7.696 | -0.696 | 41.80 | 2.15 |
| Br23 | 1 | 0.668 0.621 0.705 | 7 | 7.692 | -0.692 | 37.79 | 2.08 |
| Br24 | 1 | 0.546 0.719 0.932 | 7 | 7.691 | -0.691 | 40.13 | 2.12 |
| Br25 | 1 | 0.247 0.920 0.415 | 7 | 7.707 | -0.707 | 43.68 | 2.18 |
| Br26 | 1 | 0.132 0.707 0.306 | 7 | 7.715 | -0.715 | 38.36 | 2.09 |
| Br27 | 1 | 0.398 0.810 0.158 | 7 | 7.680 | -0.680 | 41.36 | 2.15 |
| Br28 | 1 | 0.607 0.511 0.153 | 7 | 7.686 | -0.686 | 42.26 | 2.16 |
| Br29 | 1 | 0.774 0.538 0.483 | 7 | 7.641 | -0.641 | 40.13 | 2.12 |
| Br30 | 1 | 0.978 0.795 0.534 | 7 | 7.436 | -0.436 | 36.48 | 2.06 |
| Br31 | 1 | 0.022 0.247 0.462 | 7 | 7.728 | -0.728 | 42.28 | 2.16 |
| Br32 | 1 | 0.190 0.478 0.521 | 7 | 7.637 | -0.637 | 40.06 | 2.12 |
| Br33 | 1 | 0.756 0.743 0.235 | 7 | 7.714 | -0.714 | 43.89 | 2.19 |
| Br34 | 1 | 0.868 0.959 0.344 | 7 | 7.722 | -0.722 | 38.37 | 2.09 |
| Br35 | 1 | 0.342 0.032 0.943 | 7 | 7.690 | -0.690 | 37.82 | 2.08 |
| Br36 | 1 | 0.448 0.940 0.720 | 7 | 7.698 | -0.698 | 39.79 | 2.12 |
| Br37 | 1 | 0.660 0.952 0.036 | 7 | 7.687 | -0.687 | 40.72 | 2.13 |
| Br38 | 1 | 0.544 0.057 0.265 | 7 | 7.703 | -0.703 | 42.24 | 2.16 |
| Br39 | 1 | 0.245 0.239 0.747 | 7 | 7.700 | -0.700 | 41.47 | 2.15 |
| Br40 | 1 | 0.113 0.016 0.646 | 7 | 7.692 | -0.692 | 38.86 | 2.10 |
| Br41 | 1 | 0.390 0.153 0.496 | 7 | 7.689 | -0.689 | 42.71 | 2.17 |
| Br42 | 1 | 0.599 0.854 0.493 | 7 | 7.686 | -0.686 | 41.80 | 2.15 |

For an error bar the charges were found again in r²SCAN with lighter settings: 500 eV, a 1×1×1 mesh, a grid of 150×180×240 points and no rVV10.

```
* Integrated atomic properties
# Integrable properties 1 to 4
# Id   cp   ncp   Name  Z   mult     Volume            Pop             Lap          electrons
  1    1    1      K    19  --   1.43981862E+02  1.83575457E+01  5.61460407E-02  8.16919871E+00
  2    2    2      K    19  --   1.44214002E+02  1.77204464E+01  1.86674785E-01  8.16714672E+00
  3    3    3      Br   35  --   2.49848459E+02  3.61883270E+01 -2.96041894E+00  7.41129331E+00
  4    4    4      Br   35  --   2.74388532E+02  3.41690739E+01  1.98230841E+00  7.62877354E+00
  5    5    5      Br   35  --   2.29731015E+02  3.41424678E+01 -1.30970627E+00  7.40674802E+00
  6    6    6      Br   35  --   2.63376653E+02  3.44168003E+01 -3.13296522E-01  7.43145702E+00
  7    7    7      Br   35  --   2.80541736E+02  4.25971976E+01  1.54612993E+00  7.70093352E+00
  8    8    8      Br   35  --   2.43657951E+02  4.15849337E+01  9.74695984E-01  7.65774715E+00
  9    9    9      Br   35  --   2.84659829E+02  3.54178626E+01 -7.94335543E-01  7.72454031E+00
  10   10   10     Br   35  --   2.74929062E+02  3.45002371E+01  2.21948580E-01  7.69532887E+00
  11   11   11     Br   35  --   2.81865266E+02  4.73459495E+01 -3.72937225E-01  7.71833265E+00
  12   12   12     Br   35  --   2.77356354E+02  3.42863902E+01 -6.82019592E-01  7.69775094E+00
  13   13   13     Br   35  --   2.85517769E+02  3.45436156E+01  6.92128082E+00  7.69556089E+00
  14   14   14     Br   35  --   2.48895555E+02  3.43772147E+01 -2.55889529E+00  7.68794199E+00
  15   15   15     Br   35  --   2.78987994E+02  3.44009094E+01  4.72489222E-01  7.68596682E+00
  16   16   16     Br   35  --   2.80347465E+02  3.42750054E+01  9.14137630E-01  7.68335222E+00
  17   17   17     Br   35  --   2.75993568E+02  3.52133648E+01 -1.48160678E-01  7.66166547E+00
  18   18   18     Br   35  --   2.85653659E+02  3.42569917E+01 -4.71571677E-01  7.72955120E+00
  19   19   19     Br   35  --   2.80476056E+02  3.46588258E+01  1.69822343E+00  7.64263660E+00
  20   20   20     Br   35  --   2.72650535E+02  3.45416460E+01 -5.39416298E+00  7.66306102E+00
  21   21   21     Br   35  --   2.79332556E+02  3.42042849E+01  2.12287648E+00  7.68766871E+00
  22   22   22     Br   35  --   2.65947471E+02  3.46655981E+01  2.56463479E-01  7.68164524E+00
  23   23   23     Br   35  --   2.66499179E+02  3.60816941E+01  2.18964489E+00  7.68651528E+00
  24   24   24     Br   35  --   2.82104951E+02  3.42748337E+01  1.73942990E-01  7.69491513E+00
  25   25   25     Br   35  --   2.55064836E+02  3.52495927E+01 -6.37642026E-01  7.69202743E+00
  26   26   26     Br   35  --   2.70820781E+02  3.57940045E+01 -1.90033259E-01  7.69081813E+00
  27   27   27     Br   35  --   2.94943122E+02  3.43783585E+01  1.26145208E+00  7.70742684E+00
  28   28   28     Br   35  --   2.58909619E+02  3.50142032E+01 -2.40046265E-01  7.71467921E+00
  29   29   29     Br   35  --   2.78578356E+02  3.45455096E+01  1.15173851E-01  7.67860755E+00
  30   30   30     Br   35  --   2.84657841E+02  3.74011454E+01 -4.30612595E-01  7.68540179E+00
  31   31   31     Br   35  --   2.70731740E+02  3.88337514E+01 -3.54439669E-01  7.64274152E+00
  32   32   32     Br   35  --   2.45811683E+02  3.65598787E+01  6.54155627E-01  7.43601486E+00
  33   33   33     Br   35  --   2.85006469E+02  3.44019763E+01  6.98114451E-01  7.72876871E+00
  34   34   34     Br   35  --   2.70109388E+02  3.45730013E+01  1.09264042E+00  7.63738323E+00
  35   35   35     Br   35  --   2.96406878E+02  3.42735396E+01 -6.24404633E-01  7.71412489E+00
  36   36   36     Br   35  --   2.59080325E+02  3.43951006E+01 -6.03052245E-01  7.72123619E+00
  37   37   37     Br   35  --   2.55379963E+02  3.45083293E+01  3.54142292E-01  7.69083385E+00
  38   38   38     Br   35  --   2.68513734E+02  3.55156564E+01  7.84663659E-01  7.69775374E+00
  39   39   39     Br   35  --   2.75035049E+02  3.44807989E+01  3.13654258E-01  7.68711537E+00
  40   40   40     Br   35  --   2.85116295E+02  3.41931076E+01  2.04195380E-01  7.70242224E+00
  41   41   41     Br   35  --   2.80099135E+02  3.84721527E+01 -1.36222715E+00  7.70005383E+00
  42   42   42     Br   35  --   2.62367539E+02  4.11219382E+01 -1.90462810E+00  7.69153270E+00
  43   43   43     Br   35  --   2.87698111E+02  3.41838751E+01  1.74164781E-01  7.68767393E+00
  44   44   44     Br   35  --   2.81526509E+02  3.47454520E+01 -1.72413761E-01  7.68520478E+00
  45   45   45     Y    39  --   1.00579695E+02  5.58601263E+01  1.84115547E+00  8.92815625E+00
  46   46   46     Y    39  --   1.00303682E+02  3.55188789E+01 -1.18209654E+00  8.92931770E+00
  47   47   47     Y    39  --   1.00226036E+02  3.67352097E+01 -1.05388216E+00  8.92669523E+00
  48   48   48     Y    39  --   1.00289835E+02  3.55246968E+01 -3.56467505E-01  8.92579861E+00
  49   49   49     Y    39  --   1.00832402E+02  3.87032745E+01 -1.71656716E+00  8.92492057E+00
  50   50   50     Y    39  --   9.94880471E+01  4.38499642E+01 -2.48126508E+00  8.92865526E+00
  51   51   51     Y    39  --   1.01190648E+02  3.52942752E+01 -1.23046301E-01  8.92211453E+00
  52   52   52     Y    39  --   1.00541606E+02  3.63184134E+01  3.71250261E-02  8.92382882E+00
  53   53   53     Y    39  --   1.00644731E+02  3.53118850E+01 -2.75061949E-01  8.92754167E+00
  54   54   54     Y    39  --   1.01331284E+02  3.65034513E+01  1.40985343E+00  8.93174316E+00
  55   55   55     Y    39  --   1.00638588E+02  3.76021473E+01 -1.53022198E+00  8.92360996E+00
  56   56   56     Y    39  --   1.01132480E+02  3.84097639E+01 -5.31734902E-01  8.92193125E+00
  57   57   57     Ag   47  --   1.49720899E+02  5.19354878E+01 -1.10203094E+00  1.84887068E+01
  58   58   58     Ag   47  --   1.47945046E+02  4.48990292E+01  6.06749968E-01  1.85135429E+01
  59   59   59     Au   79  --   1.95209855E+02  8.17580033E+01 -2.95932854E-01  1.88402344E+01
  60   60   60     Au   79  --   1.77719876E+02  8.00040621E+01  2.90910842E+00  1.88416539E+01
------------------------------------------------------------------------------------------------
  Sum                            1.35946096E+04  2.26309126E+03  1.34203759E-11  5.20000003E+02
```

critic2 took 30.5 s, reading the grids included, with 16 threads (AMD EPYC).

Then they were found with those settings in the hybrid HSE06.

```
       N       E                     dE             d eps       ncg     rms          rms(c)
DAV:   1    -0.301329982638E+03   -0.30133E+03   -0.76966E+00   864   0.129E+01    0.741E+00
DAV:   2    -0.301443240371E+03   -0.11326E+00   -0.85727E-01   960   0.242E+00    0.614E+00
DAV:   3    -0.301438546492E+03    0.46939E-02   -0.50586E-02  1168   0.103E+00    0.460E+00
DAV:   4    -0.301431089784E+03    0.74567E-02   -0.18482E-02  1008   0.789E-01    0.329E+00
DAV:   5    -0.301429319011E+03    0.17708E-02   -0.72998E-03   672   0.454E-01    0.236E+00
DAV:   6    -0.301429336143E+03   -0.17131E-04   -0.82837E-03   736   0.282E-01    0.180E+00
DAV:   7    -0.301429530983E+03   -0.19484E-03   -0.22080E-03   480   0.194E-01    0.144E+00
DAV:   8    -0.301429708626E+03   -0.17764E-03   -0.13365E-03   416   0.202E-01    0.104E+00
DAV:   9    -0.301429890375E+03   -0.18175E-03   -0.11896E-03   416   0.194E-01    0.837E-01
DAV:  10    -0.301430068518E+03   -0.17814E-03   -0.10902E-03   416   0.185E-01    0.588E-01
DAV:  11    -0.301430218003E+03   -0.14948E-03   -0.87238E-04   416   0.180E-01    0.506E-01
DAV:  12    -0.301430344330E+03   -0.12633E-03   -0.76269E-04   416   0.155E-01    0.353E-01
DAV:  13    -0.301430441478E+03   -0.97148E-04   -0.58392E-04   416   0.148E-01    0.305E-01
DAV:  14    -0.301430516334E+03   -0.74855E-04   -0.47199E-04   416   0.124E-01
   1 F= -.30143052E+03 E0= -.30143052E+03  d E =-.156639E-16
```

```
* Integrated atomic properties
# Integrable properties 1 to 4
# Id   cp   ncp   Name  Z   mult     Volume            Pop             Lap          electrons
  1    1    1      K    19  --   1.44105732E+02  1.83592611E+01  3.79361141E-02  8.16981796E+00
  2    2    2      K    19  --   1.44339278E+02  1.77220100E+01  1.86521112E-01  8.16785884E+00
  3    3    3      Br   35  --   2.50435091E+02  3.61974080E+01 -2.84964148E+00  7.42081960E+00
  4    4    4      Br   35  --   2.74811771E+02  3.41757347E+01  1.88845905E+00  7.63547028E+00
  5    5    5      Br   35  --   2.30194776E+02  3.41498657E+01 -3.84462149E-01  7.41443849E+00
  6    6    6      Br   35  --   2.63948010E+02  3.44261044E+01 -1.67315938E-01  7.44113256E+00
  7    7    7      Br   35  --   2.80631856E+02  4.26020501E+01  1.48358797E+00  7.70589663E+00
  8    8    8      Br   35  --   2.43745360E+02  4.15871081E+01  1.01028476E+00  7.65999040E+00
  9    9    9      Br   35  --   2.84755772E+02  3.54217861E+01 -7.32460849E-01  7.72800880E+00
  10   10   10     Br   35  --   2.74955965E+02  3.45050452E+01  1.98138250E-01  7.70012754E+00
  11   11   11     Br   35  --   2.81957729E+02  4.73499382E+01 -2.04983208E-01  7.72199373E+00
  12   12   12     Br   35  --   2.77394910E+02  3.42909706E+01 -5.73562918E-01  7.70271526E+00
  13   13   13     Br   35  --   2.85605728E+02  3.45487721E+01  6.73616768E+00  7.70063560E+00
  14   14   14     Br   35  --   2.49059446E+02  3.43829328E+01 -2.35448601E+00  7.69313208E+00
  15   15   15     Br   35  --   2.79118760E+02  3.44059043E+01  4.24728263E-01  7.69152453E+00
  16   16   16     Br   35  --   2.80459246E+02  3.42801146E+01  9.09563323E-01  7.68890994E+00
  17   17   17     Br   35  --   2.76165400E+02  3.52177539E+01 -1.51505010E-01  7.66553700E+00
  18   18   18     Br   35  --   2.85587937E+02  3.42612266E+01 -3.16000780E-01  7.73226361E+00
  19   19   19     Br   35  --   2.80761856E+02  3.46642308E+01  1.03546571E+00  7.64792424E+00
  20   20   20     Br   35  --   2.72720684E+02  3.45452055E+01 -5.98322885E+00  7.66593186E+00
  21   21   21     Br   35  --   2.79518557E+02  3.42098595E+01  2.03329793E+00  7.69347553E+00
  22   22   22     Br   35  --   2.66169592E+02  3.46717922E+01  2.97530679E-01  7.68793683E+00
  23   23   23     Br   35  --   2.66837866E+02  3.60875662E+01  2.66228138E+00  7.69305548E+00
  24   24   24     Br   35  --   2.82173969E+02  3.42798850E+01  1.88805321E-01  7.70059348E+00
  25   25   25     Br   35  --   2.55370714E+02  3.52552606E+01 -1.28055886E+00  7.69823068E+00
  26   26   26     Br   35  --   2.70841618E+02  3.57989104E+01 -1.56096966E-01  7.69617404E+00
  27   27   27     Br   35  --   2.95119570E+02  3.43831063E+01  1.21102064E+00  7.71246867E+00
  28   28   28     Br   35  --   2.58830027E+02  3.50173868E+01 -2.31804463E-01  7.71757639E+00
  29   29   29     Br   35  --   2.78757364E+02  3.45509287E+01  1.58720374E-01  7.68463790E+00
  30   30   30     Br   35  --   2.84782149E+02  3.74065922E+01 -4.27516043E-01  7.69105391E+00
  31   31   31     Br   35  --   2.70818643E+02  3.88359674E+01 -3.39653423E-01  7.64508792E+00
  32   32   32     Br   35  --   2.46330133E+02  3.65687061E+01  7.72434379E-01  7.44511782E+00
  33   33   33     Br   35  --   2.85032627E+02  3.44064041E+01  5.98772100E-01  7.73194190E+00
  34   34   34     Br   35  --   2.70391012E+02  3.45771381E+01  1.08617750E+00  7.64184278E+00
  35   35   35     Br   35  --   2.96559130E+02  3.42782753E+01 -6.19023428E-01  7.71899940E+00
  36   36   36     Br   35  --   2.58989981E+02  3.43984410E+01 -5.72663127E-01  7.72419696E+00
  37   37   37     Br   35  --   2.55591467E+02  3.45137274E+01  3.57985395E-01  7.69628007E+00
  38   38   38     Br   35  --   2.68521980E+02  3.55206059E+01  8.21564874E-01  7.70310947E+00
  39   39   39     Br   35  --   2.75255494E+02  3.44860325E+01  2.98285040E-01  7.69272187E+00
  40   40   40     Br   35  --   2.85151306E+02  3.41981083E+01  2.02041652E-01  7.70780283E+00
  41   41   41     Br   35  --   2.80336545E+02  3.84775751E+01 -1.49921051E+00  7.70565883E+00
  42   42   42     Br   35  --   2.62628985E+02  4.11282426E+01 -1.80052036E+00  7.69790067E+00
  43   43   43     Br   35  --   2.87823211E+02  3.41891768E+01  2.07158049E-01  7.69336374E+00
  44   44   44     Br   35  --   2.81700548E+02  3.47505648E+01 -1.54440200E-01  7.69118737E+00
  45   45   45     Y    39  --   1.00344860E+02  5.58446226E+01  2.27416695E+00  8.91222150E+00
  46   46   46     Y    39  --   1.00070376E+02  3.55030171E+01 -1.22071506E+00  8.91324020E+00
  47   47   47     Y    39  --   9.99929498E+01  3.67192703E+01 -1.01160278E+00  8.91060760E+00
  48   48   48     Y    39  --   1.00061794E+02  3.55088238E+01 -4.03133595E-01  8.90983120E+00
  49   49   49     Y    39  --   1.00573133E+02  3.86866069E+01 -1.64269896E+00  8.90822251E+00
  50   50   50     Y    39  --   9.92272918E+01  4.38332170E+01 -2.30625814E+00  8.91182845E+00
  51   51   51     Y    39  --   1.00955160E+02  3.52782728E+01 -1.32557435E-01  8.90605626E+00
  52   52   52     Y    39  --   1.00312103E+02  3.63027001E+01  3.88969409E-02  8.90808682E+00
  53   53   53     Y    39  --   1.00377336E+02  3.52953460E+01 -2.25230252E-01  8.91081419E+00
  54   54   54     Y    39  --   1.01069786E+02  3.64867317E+01  1.36599733E+00  8.91481148E+00
  55   55   55     Y    39  --   1.00406592E+02  3.75863153E+01 -1.51574767E+00  8.90781647E+00
  56   56   56     Y    39  --   1.00899862E+02  3.83937959E+01 -6.10586553E-01  8.90595262E+00
  57   57   57     Ag   47  --   1.48830721E+02  5.19374717E+01 -8.16618435E-01  1.84898542E+01
  58   58   58     Ag   47  --   1.46967154E+02  4.48990780E+01  7.61559026E-01  1.85122556E+01
  59   59   59     Au   79  --   1.93714581E+02  8.17431807E+01 -1.05102255E+00  1.88264666E+01
  60   60   60     Au   79  --   1.76518071E+02  7.99889207E+01  2.48775821E+00  1.88273940E+01
------------------------------------------------------------------------------------------------
  Sum                            1.35946096E+04  2.26309105E+03  2.44000375E-11  5.20000003E+02
```

The error bar is the root of the sum of the squares of the two changes in each element's mean. It covers the settings and the choice between these two functionals, and not the choice of how to divide space.

| Element | First run (e) | Lighter settings (e) | HSE06 (e) | ± |
| --- | --- | --- | --- | --- |
| K | +0.831 | +0.832 | +0.831 | 0.001 |
| Y | +2.075 | +2.074 | +2.090 | 0.016 |
| Ag | +0.495 | +0.499 | +0.499 | 0.004 |
| Au | +0.157 | +0.159 | +0.173 | 0.014 |
| Br | -0.663 | -0.663 | -0.669 | 0.005 |

Hirshfeld's rule divides space otherwise. It shares the density at each point among the atoms in proportion to their free, neutral densities, and usually gives smaller charges. Here it was applied to the smooth valence density of the first run.

```
* Integrated atomic properties
# Integrable properties 1 to 4
# Id   cp   ncp   Name  Z   mult     Volume            Pop             Lap          electrons
  1    1    1      K    19  --   2.59331858E+02  1.84902554E+01  1.45855055E+00  8.81699045E+00
  2    2    2      K    19  --   2.59866465E+02  1.84165740E+01  1.47738967E+00  8.81761480E+00
  3    3    3      Br   35  --   2.22991446E+02  3.37594511E+01 -4.10996137E-01  7.08822115E+00
  4    4    4      Br   35  --   2.28454981E+02  3.42830826E+01 -7.50131578E-01  7.19658172E+00
  5    5    5      Br   35  --   2.03628293E+02  3.59200325E+01 -4.53011444E-01  7.07509269E+00
  6    6    6      Br   35  --   2.31697998E+02  3.43769104E+01 -4.41161237E-01  7.09829607E+00
  7    7    7      Br   35  --   2.26951414E+02  3.50252167E+01 -1.10170049E+00  7.15070734E+00
  8    8    8      Br   35  --   1.99870093E+02  3.46288762E+01 -1.04498558E+00  7.10254157E+00
  9    9    9      Br   35  --   2.19677897E+02  3.40443957E+01 -1.23455045E+00  7.12058616E+00
  10   10   10     Br   35  --   2.23446745E+02  3.38988864E+01 -1.10742713E+00  7.14230960E+00
  11   11   11     Br   35  --   2.18204205E+02  3.40980453E+01 -1.23304032E+00  7.11518570E+00
  12   12   12     Br   35  --   2.25451688E+02  3.66079062E+01 -1.11763408E+00  7.14636335E+00
  13   13   13     Br   35  --   2.30853802E+02  3.37315265E+01 -1.10192070E+00  7.14227824E+00
  14   14   14     Br   35  --   2.02496970E+02  3.57913551E+01 -1.12717246E+00  7.12674366E+00
  15   15   15     Br   35  --   2.28294801E+02  5.61232733E+01 -1.18364268E+00  7.13936146E+00
  16   16   16     Br   35  --   2.29118483E+02  3.49017447E+01 -1.09316710E+00  7.13419285E+00
  17   17   17     Br   35  --   2.26699929E+02  3.38206942E+01 -8.52130719E-01  7.19000088E+00
  18   18   18     Br   35  --   2.22495076E+02  3.70047063E+01 -1.04464431E+00  7.21483135E+00
  19   19   19     Br   35  --   2.30953697E+02  3.38396672E+01 -7.80884248E-01  7.20322067E+00
  20   20   20     Br   35  --   2.18608639E+02  3.41346594E+01 -8.61957337E-01  7.18657707E+00
  21   21   21     Br   35  --   2.28763444E+02  3.47647580E+01 -1.08691932E+00  7.14271129E+00
  22   22   22     Br   35  --   2.17119125E+02  3.41830911E+01 -1.09985939E+00  7.12911048E+00
  23   23   23     Br   35  --   2.17500088E+02  3.40083541E+01 -1.09622433E+00  7.13591930E+00
  24   24   24     Br   35  --   2.25658851E+02  3.78712537E+01 -1.14517397E+00  7.13776284E+00
  25   25   25     Br   35  --   2.08300899E+02  3.40480400E+01 -1.10116706E+00  7.13696697E+00
  26   26   26     Br   35  --   2.20464424E+02  3.62175832E+01 -1.11366627E+00  7.14205230E+00
  27   27   27     Br   35  --   2.31065856E+02  3.50727723E+01 -1.16770650E+00  7.13572534E+00
  28   28   28     Br   35  --   2.03153042E+02  3.36926614E+01 -1.20002559E+00  7.12492184E+00
  29   29   29     Br   35  --   2.27327448E+02  3.37932827E+01 -1.09429188E+00  7.12965051E+00
  30   30   30     Br   35  --   2.29005007E+02  3.37976864E+01 -1.11791098E+00  7.12632580E+00
  31   31   31     Br   35  --   2.20097267E+02  3.43558813E+01 -8.16786771E-01  7.17788758E+00
  32   32   32     Br   35  --   2.12449013E+02  3.69118175E+01 -5.04851319E-01  7.08907741E+00
  33   33   33     Br   35  --   2.22162956E+02  3.40405989E+01 -1.03547389E+00  7.21221464E+00
  34   34   34     Br   35  --   2.22888094E+02  3.37674927E+01 -8.15929475E-01  7.17481176E+00
  35   35   35     Br   35  --   2.30879622E+02  3.39500218E+01 -1.17210758E+00  7.14051637E+00
  36   36   36     Br   35  --   2.02386760E+02  3.50527133E+01 -1.21070164E+00  7.13222950E+00
  37   37   37     Br   35  --   2.07269383E+02  3.38676707E+01 -1.11390007E+00  7.13108979E+00
  38   38   38     Br   35  --   2.18079813E+02  3.43704966E+01 -1.09661626E+00  7.15406723E+00
  39   39   39     Br   35  --   2.22439263E+02  3.37966860E+01 -1.11382099E+00  7.13160855E+00
  40   40   40     Br   35  --   2.28041224E+02  3.37611646E+01 -1.11576677E+00  7.15026908E+00
  41   41   41     Br   35  --   2.27794001E+02  3.38522060E+01 -1.09078240E+00  7.15393738E+00
  42   42   42     Br   35  --   2.13163947E+02  3.37862837E+01 -1.09830156E+00  7.14051890E+00
  43   43   43     Br   35  --   2.31162427E+02  4.81926409E+01 -1.18229799E+00  7.12885811E+00
  44   44   44     Br   35  --   2.29642533E+02  3.46817062E+01 -1.09496202E+00  7.13821640E+00
  45   45   45     Y    39  --   2.54806843E+02  3.71917481E+01  3.33066136E+00  1.05893410E+01
  46   46   46     Y    39  --   2.50477572E+02  3.72761634E+01  3.36241996E+00  1.05960666E+01
  47   47   47     Y    39  --   2.50558355E+02  3.81689973E+01  3.38272000E+00  1.05877938E+01
  48   48   48     Y    39  --   2.53813919E+02  3.72022574E+01  3.39864005E+00  1.05874185E+01
  49   49   49     Y    39  --   2.53440807E+02  3.73765982E+01  3.40562767E+00  1.05946584E+01
  50   50   50     Y    39  --   2.40147052E+02  3.73024894E+01  3.53471180E+00  1.06244623E+01
  51   51   51     Y    39  --   2.60348550E+02  3.78419684E+01  3.30076836E+00  1.05690049E+01
  52   52   52     Y    39  --   2.57446271E+02  3.80365650E+01  3.31650564E+00  1.05785585E+01
  53   53   53     Y    39  --   2.52013882E+02  3.75022950E+01  3.45625759E+00  1.06147625E+01
  54   54   54     Y    39  --   2.58619724E+02  3.72306624E+01  3.35988598E+00  1.05978501E+01
  55   55   55     Y    39  --   2.57921158E+02  3.77240418E+01  3.35668835E+00  1.05818890E+01
  56   56   56     Y    39  --   2.60811212E+02  3.72862814E+01  3.33837241E+00  1.05728915E+01
  57   57   57     Ag   47  --   1.83136201E+02  4.59885646E+01  1.24080594E-01  1.87873206E+01
  58   58   58     Ag   47  --   1.75455382E+02  4.52219281E+01  1.21488089E-01  1.87916559E+01
  59   59   59     Au   79  --   1.98855021E+02  7.81061968E+01 -5.74124858E-01  1.88625997E+01
  60   60   60     Au   79  --   1.80848649E+02  7.45635604E+01 -5.25241174E-01  1.88595806E+01
------------------------------------------------------------------------------------------------
  Sum                            1.35946096E+04  2.21875444E+03 -2.43298959E-09  5.20000000E+02
```

critic2 took 63.2 s, reading the grids included, with 16 threads (AMD EPYC).

| Element | Valence | Mean N | Hirshfeld charge (e) | Bader charge (e) |
| --- | --- | --- | --- | --- |
| K | 9 | 8.817 | +0.183 | +0.831 |
| Y | 11 | 10.591 | +0.409 | +2.075 |
| Ag | 19 | 18.789 | +0.211 | +0.495 |
| Au | 19 | 18.861 | +0.139 | +0.157 |
| Br | 7 | 7.142 | -0.142 | -0.663 |

The nominal charges are oxidation states that were assumed with the composition, and not calculated, so they need not be this structure's. Against them the mean Bader charges are K +0.83 for +1 (83%), Y +2.07 for +3 (69%), Ag +0.50 for +1 (50%), Au +0.16 for +1 (16%) and Br -0.66 for -1 (66%).

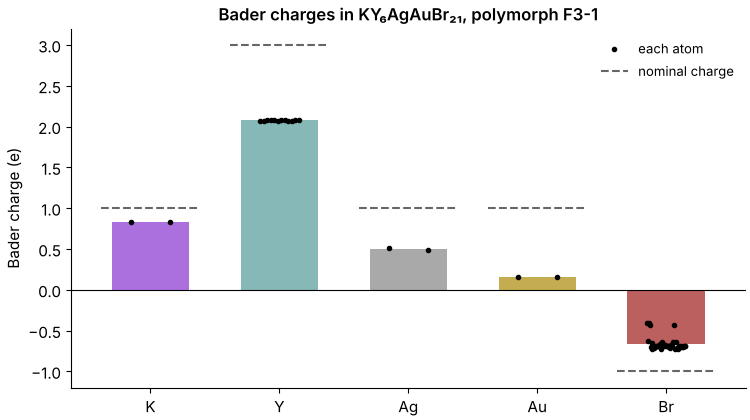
The Bader charge of each atom (dots) and each element's mean (bars), with the assumed nominal charges (dashed).

Neighbours are pairs with no third atom in the sphere that they span, and within 1.2 times either atom's nearest distance, with each distance scaled by the two covalent radii. A contact with under a fifth of the density of the densest one between the same elements is left out, as is one whose line dips twice. Along each pair's straight line the density of all electrons was interpolated, and its least value found. That lies close to the bond critical point of an unbent bond. It is low where closed shells touch, and higher where electrons are shared. Its place divides the distance into two radii.

| Pair | Distance (Å) | In the cell | Least density (e/Å³) | First radius (Å) | Second radius (Å) |
| --- | --- | --- | --- | --- | --- |
| Au1–Br1 | 2.422 | 1 | 0.623 | 1.19 | 1.24 |
| Au2–Br3 | 2.424 | 1 | 0.623 | 1.21 | 1.21 |
| Au2–Br30 | 2.425 | 1 | 0.620 | 1.19 | 1.24 |
| Au1–Br4 | 2.426 | 1 | 0.618 | 1.19 | 1.24 |
| Y9–Br2 | 2.704 | 1 | 0.345 | 1.27 | 1.43 |
| Y10–Br17 | 2.704 | 1 | 0.346 | 1.27 | 1.43 |
| Y1–Br16 | 2.724 | 1 | 0.328 | 1.28 | 1.44 |
| Y2–Br31 | 2.725 | 1 | 0.328 | 1.28 | 1.44 |
| Y10–Br15 | 2.730 | 1 | 0.328 | 1.28 | 1.45 |
| Y5–Br32 | 2.755 | 1 | 0.310 | 1.29 | 1.46 |
| Y11–Br36 | 2.755 | 1 | 0.308 | 1.29 | 1.46 |
| Y1–Br18 | 2.758 | 1 | 0.309 | 1.30 | 1.46 |
| Y12–Br38 | 2.763 | 1 | 0.305 | 1.30 | 1.46 |
| Y5–Br21 | 2.765 | 1 | 0.301 | 1.30 | 1.47 |
| Y4–Br13 | 2.766 | 1 | 0.300 | 1.30 | 1.47 |
| Y6–Br20 | 2.772 | 1 | 0.298 | 1.30 | 1.47 |
| Y7–Br27 | 2.772 | 1 | 0.298 | 1.30 | 1.47 |
| Y4–Br19 | 2.774 | 1 | 0.297 | 1.30 | 1.47 |
| Y10–Br37 | 2.774 | 1 | 0.292 | 1.28 | 1.50 |
| Y7–Br11 | 2.777 | 1 | 0.295 | 1.31 | 1.47 |
| Y2–Br29 | 2.778 | 1 | 0.296 | 1.28 | 1.50 |
| Y7–Br28 | 2.779 | 1 | 0.293 | 1.31 | 1.47 |
| Y8–Br33 | 2.779 | 1 | 0.293 | 1.31 | 1.47 |
| Y12–Br42 | 2.781 | 1 | 0.292 | 1.31 | 1.47 |
| Y4–Br14 | 2.785 | 1 | 0.289 | 1.31 | 1.48 |
| Y3–Br8 | 2.788 | 1 | 0.288 | 1.31 | 1.48 |
| Y3–Br14 | 2.788 | 1 | 0.286 | 1.31 | 1.48 |
| Y3–Br39 | 2.791 | 1 | 0.286 | 1.31 | 1.48 |
| Y12–Br41 | 2.793 | 1 | 0.284 | 1.31 | 1.48 |
| Y8–Br37 | 2.796 | 1 | 0.282 | 1.29 | 1.51 |
| Y3–Br35 | 2.799 | 1 | 0.280 | 1.32 | 1.48 |
| Y5–Br22 | 2.799 | 1 | 0.281 | 1.29 | 1.51 |
| Y8–Br27 | 2.799 | 1 | 0.281 | 1.29 | 1.51 |
| Y8–Br24 | 2.800 | 1 | 0.280 | 1.32 | 1.48 |
| Y11–Br41 | 2.800 | 1 | 0.279 | 1.32 | 1.48 |
| Y4–Br10 | 2.801 | 1 | 0.279 | 1.32 | 1.48 |
| Y3–Br12 | 2.803 | 1 | 0.278 | 1.32 | 1.49 |
| Y6–Br24 | 2.804 | 1 | 0.279 | 1.29 | 1.51 |
| Y11–Br40 | 2.804 | 1 | 0.277 | 1.32 | 1.49 |
| Y1–Br12 | 2.806 | 1 | 0.275 | 1.29 | 1.52 |
| Y11–Br25 | 2.806 | 1 | 0.277 | 1.32 | 1.49 |
| Y11–Br42 | 2.806 | 1 | 0.277 | 1.32 | 1.49 |
| Y2–Br10 | 2.809 | 1 | 0.276 | 1.32 | 1.49 |
| Y9–Br35 | 2.809 | 1 | 0.275 | 1.29 | 1.52 |
| Y9–Br40 | 2.809 | 1 | 0.274 | 1.29 | 1.52 |
| Y2–Br5 | 2.810 | 1 | 0.275 | 1.32 | 1.49 |
| Y6–Br23 | 2.810 | 1 | 0.275 | 1.32 | 1.49 |
| Y8–Br20 | 2.810 | 1 | 0.273 | 1.32 | 1.49 |
| Y8–Br28 | 2.813 | 1 | 0.272 | 1.32 | 1.49 |
| Y4–Br23 | 2.815 | 1 | 0.271 | 1.29 | 1.52 |
| Y6–Br1 | 2.815 | 1 | 0.274 | 1.29 | 1.52 |
| Y12–Br5 | 2.816 | 1 | 0.272 | 1.32 | 1.49 |
| Y1–Br8 | 2.818 | 1 | 0.271 | 1.32 | 1.49 |
| Y3–Br13 | 2.818 | 1 | 0.269 | 1.32 | 1.49 |
| Y7–Br22 | 2.819 | 1 | 0.270 | 1.30 | 1.52 |
| Y9–Br4 | 2.823 | 1 | 0.270 | 1.30 | 1.52 |
| Y2–Br9 | 2.828 | 1 | 0.263 | 1.30 | 1.53 |
| Y12–Br34 | 2.828 | 1 | 0.264 | 1.30 | 1.53 |
| Y11–Br21 | 2.829 | 1 | 0.263 | 1.30 | 1.53 |
| Y5–Br26 | 2.830 | 1 | 0.263 | 1.30 | 1.53 |
| Y5–Br25 | 2.833 | 1 | 0.263 | 1.33 | 1.50 |
| Y6–Br19 | 2.840 | 1 | 0.260 | 1.31 | 1.53 |
| Y7–Br26 | 2.840 | 1 | 0.256 | 1.31 | 1.53 |
| Y1–Br11 | 2.842 | 1 | 0.257 | 1.31 | 1.53 |
| Y9–Br39 | 2.843 | 1 | 0.256 | 1.31 | 1.54 |
| Y6–Br3 | 2.844 | 1 | 0.257 | 1.31 | 1.54 |
| Y7–Br7 | 2.844 | 1 | 0.255 | 1.31 | 1.54 |
| Y12–Br9 | 2.846 | 1 | 0.254 | 1.31 | 1.54 |
| Y4–Br6 | 2.847 | 1 | 0.254 | 1.31 | 1.54 |
| Y1–Br7 | 2.848 | 1 | 0.251 | 1.31 | 1.54 |
| Y5–Br30 | 2.857 | 1 | 0.253 | 1.31 | 1.54 |
| Y2–Br6 | 2.862 | 1 | 0.245 | 1.32 | 1.55 |
| Y10–Br34 | 2.872 | 1 | 0.236 | 1.32 | 1.55 |
| Y9–Br36 | 2.878 | 1 | 0.239 | 1.32 | 1.55 |
| Y10–Br33 | 2.883 | 1 | 0.235 | 1.33 | 1.56 |
| Y10–Br38 | 2.900 | 1 | 0.227 | 1.33 | 1.57 |
| Ag2–Br29 | 2.710 | 1 | 0.304 | 1.30 | 1.41 |
| Ag2–Br32 | 2.713 | 1 | 0.298 | 1.30 | 1.41 |
| Ag1–Br2 | 2.742 | 1 | 0.279 | 1.32 | 1.43 |
| Ag1–Br17 | 2.769 | 1 | 0.268 | 1.33 | 1.44 |
| Ag1–Br18 | 2.775 | 1 | 0.263 | 1.33 | 1.44 |
| Ag2–Br6 | 2.795 | 1 | 0.253 | 1.34 | 1.45 |
| Ag1–Br15 | 2.818 | 1 | 0.244 | 1.35 | 1.47 |
| Ag2–Au2 | 2.801 | 1 | 0.270 | 1.34 | 1.46 |
| Au1–Au2 | 3.084 | 1 | 0.186 | 1.54 | 1.54 |
| K2–Br16 | 3.095 | 1 | 0.110 | 1.42 | 1.67 |
| K1–Br18 | 3.116 | 1 | 0.105 | 1.43 | 1.68 |
| K2–Br29 | 3.124 | 1 | 0.103 | 1.44 | 1.69 |
| K1–Br31 | 3.130 | 1 | 0.102 | 1.44 | 1.69 |
| K2–Br26 | 3.131 | 1 | 0.100 | 1.44 | 1.69 |
| K1–Br34 | 3.136 | 1 | 0.099 | 1.44 | 1.69 |
| K1–Br16 | 3.183 | 1 | 0.092 | 1.46 | 1.72 |
| K2–Br31 | 3.215 | 1 | 0.086 | 1.48 | 1.74 |
| K1–Br15 | 3.234 | 1 | 0.083 | 1.49 | 1.75 |
| K2–Br32 | 3.294 | 1 | 0.074 | 1.48 | 1.81 |
| K1–Br9 | 3.438 | 1 | 0.053 | 1.55 | 1.89 |
| K2–Br7 | 3.441 | 1 | 0.053 | 1.55 | 1.89 |
| Y6–Au1 | 3.488 | 1 | 0.086 | 1.57 | 1.92 |
| Y6–Au2 | 3.598 | 1 | 0.076 | 1.58 | 2.01 |
| Y9–Au1 | 3.599 | 1 | 0.076 | 1.58 | 2.02 |
| Y2–Ag2 | 3.683 | 1 | 0.067 | 1.69 | 1.99 |
| Y10–Ag1 | 3.843 | 1 | 0.076 | 1.84 | 2.00 |
| K1–Y10 | 4.231 | 1 | 0.034 | 1.78 | 2.45 |
| K2–Ag2 | 3.813 | 1 | 0.033 | 1.72 | 2.10 |
| K1–Ag1 | 3.955 | 1 | 0.030 | 1.78 | 2.18 |
| K1–K2 | 4.284 | 1 | 0.019 | 2.14 | 2.14 |

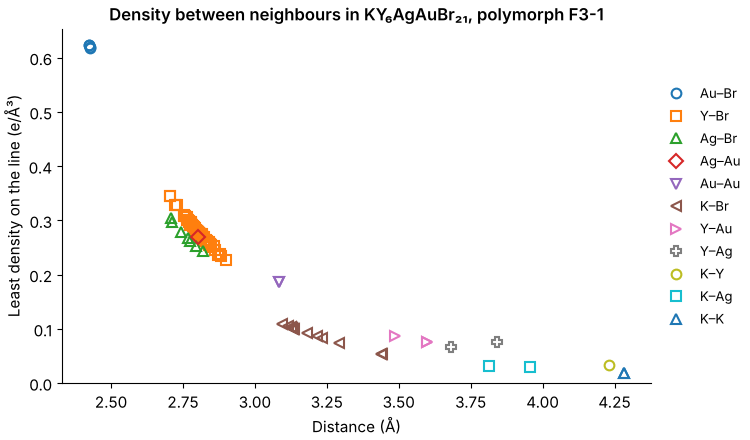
The least electron density on the straight line between each pair of neighbours, against their distance.

This is the density in e/Å³ along the densest contact of each pair of elements, against the share of the way from the first atom to the second.

| Share | Au–Br, 2.42 Å | Y–Br, 2.70 Å | Ag–Br, 2.71 Å | Ag–Au, 2.80 Å | Au–Au, 3.08 Å | K–Br, 3.10 Å | Y–Au, 3.49 Å | Y–Ag, 3.84 Å | K–Y, 4.23 Å | K–Ag, 3.81 Å | K–K, 4.28 Å |
| --- | --- | --- | --- | --- | --- | --- | --- | --- | --- | --- | --- |
| 0.15 | 35.2 | 10.9 | 16.7 | 15.6 | 15.6 | 4.14 | 4.76 | 3.82 | 2.49 | 3.13 | 2.42 |
| 0.20 | 13.7 | 4.4 | 9.03 | 8.03 | 6.44 | 2.63 | 2.37 | 1.68 | 0.943 | 1.43 | 0.895 |
| 0.25 | 6.6 | 2.6 | 3.95 | 3.4 | 2.68 | 1.34 | 1.01 | 0.616 | 0.314 | 0.545 | 0.292 |
| 0.30 | 3.13 | 1.42 | 1.69 | 1.45 | 1.19 | 0.62 | 0.396 | 0.231 | 0.108 | 0.2 | 0.0968 |
| 0.35 | 1.58 | 0.753 | 0.783 | 0.682 | 0.589 | 0.284 | 0.17 | 0.115 | 0.0482 | 0.0792 | 0.0391 |
| 0.40 | 0.927 | 0.45 | 0.432 | 0.383 | 0.33 | 0.149 | 0.0988 | 0.0845 | 0.0346 | 0.0409 | 0.0236 |
| 0.45 | 0.678 | 0.351 | 0.316 | 0.282 | 0.221 | 0.11 | 0.0861 | 0.0769 | 0.035 | 0.0326 | 0.0198 |
| 0.50 | 0.623 | 0.364 | 0.312 | 0.277 | 0.186 | 0.126 | 0.0979 | 0.0764 | 0.0398 | 0.0364 | 0.0192 |
| 0.55 | 0.683 | 0.451 | 0.383 | 0.35 | 0.211 | 0.186 | 0.13 | 0.0818 | 0.0456 | 0.0493 | 0.0199 |
| 0.60 | 0.832 | 0.611 | 0.527 | 0.533 | 0.311 | 0.298 | 0.196 | 0.0992 | 0.0533 | 0.0764 | 0.0236 |
| 0.65 | 1.07 | 0.854 | 0.762 | 0.936 | 0.56 | 0.489 | 0.331 | 0.149 | 0.0705 | 0.138 | 0.0391 |
| 0.70 | 1.43 | 1.2 | 1.11 | 1.84 | 1.16 | 0.794 | 0.657 | 0.288 | 0.133 | 0.293 | 0.0966 |
| 0.75 | 2.28 | 1.75 | 1.68 | 3.94 | 2.65 | 1.25 | 1.52 | 0.726 | 0.37 | 0.758 | 0.291 |
| 0.80 | 5.92 | 3.6 | 3.54 | 8.79 | 6.44 | 2.2 | 4.03 | 2.23 | 1.16 | 2.31 | 0.894 |
| 0.85 | 24.1 | 14.5 | 14.3 | 20.7 | 15.7 | 7.4 | 11.1 | 7.35 | 3.08 | 7.53 | 2.42 |

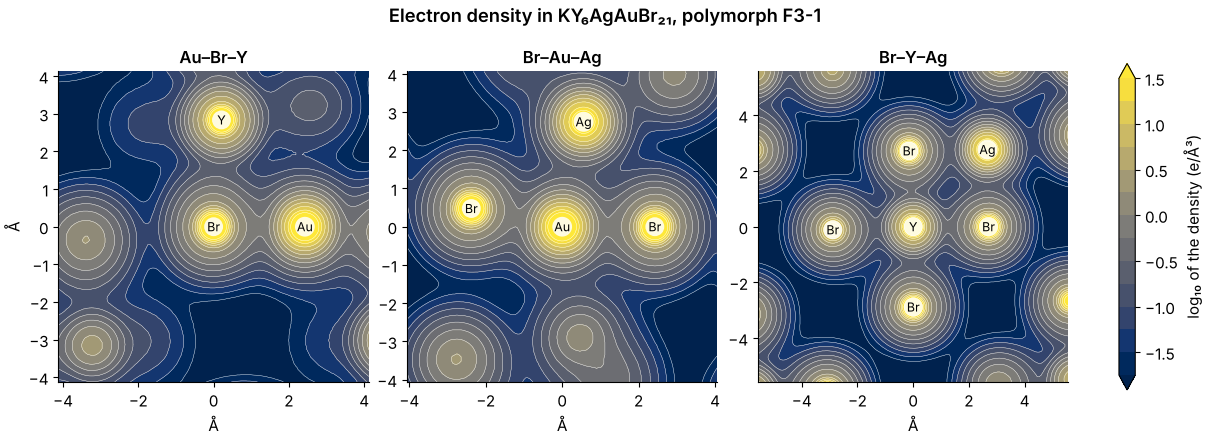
The density of all electrons in planes through Au–Br–Y, Br–Au–Ag and Br–Y–Ag, with contours a quarter of a decade apart. Atoms within 0.35 Å of a plane are labelled.

The electron localisation function, ELF, is near 1 where electrons pair, 0.5 in a uniform gas, and near 0 between closed shells. It was found from the smooth valence orbitals on a grid of 70×80×96 points, so it is only qualitative near a nucleus, and means nothing inside the cores. These are its values along the same lines.

| Share | Au–Br | Y–Br | Ag–Br | Ag–Au | Au–Au | K–Br | Y–Au | Y–Ag | K–Y | K–Ag | K–K |
| --- | --- | --- | --- | --- | --- | --- | --- | --- | --- | --- | --- |
| 0.25 | 0.56 | 0.68 | 0.57 | 0.55 | 0.53 | 0.85 | 0.64 | 0.45 | 0.62 | 0.78 | 0.63 |
| 0.30 | 0.45 | 0.60 | 0.43 | 0.41 | 0.44 | 0.75 | 0.39 | 0.14 | 0.16 | 0.46 | 0.19 |
| 0.35 | 0.32 | 0.43 | 0.26 | 0.26 | 0.36 | 0.40 | 0.11 | 0.04 | 0.02 | 0.09 | 0.02 |
| 0.40 | 0.23 | 0.25 | 0.14 | 0.16 | 0.29 | 0.09 | 0.04 | 0.04 | 0.02 | 0.02 | 0.01 |
| 0.45 | 0.24 | 0.20 | 0.13 | 0.13 | 0.19 | 0.04 | 0.07 | 0.06 | 0.03 | 0.02 | 0.01 |
| 0.50 | 0.39 | 0.37 | 0.24 | 0.17 | 0.13 | 0.14 | 0.14 | 0.07 | 0.04 | 0.03 | 0.01 |
| 0.55 | 0.61 | 0.66 | 0.51 | 0.27 | 0.16 | 0.51 | 0.21 | 0.08 | 0.05 | 0.06 | 0.01 |
| 0.60 | 0.76 | 0.81 | 0.74 | 0.35 | 0.23 | 0.77 | 0.26 | 0.08 | 0.04 | 0.09 | 0.01 |
| 0.65 | 0.81 | 0.85 | 0.83 | 0.41 | 0.33 | 0.85 | 0.29 | 0.10 | 0.03 | 0.14 | 0.02 |
| 0.70 | 0.81 | 0.86 | 0.85 | 0.47 | 0.42 | 0.88 | 0.35 | 0.17 | 0.07 | 0.20 | 0.18 |
| 0.75 | 0.77 | 0.84 | 0.84 | 0.55 | 0.53 | 0.88 | 0.45 | 0.31 | 0.36 | 0.33 | 0.63 |

| Pair | Mean ELF where the density is least |
| --- | --- |
| Au–Br | 0.36 |
| Y–Br | 0.20 |
| Ag–Br | 0.15 |
| Ag–Au | 0.15 |
| Au–Au | 0.13 |
| K–Br | 0.04 |
| Y–Au | 0.06 |
| Y–Ag | 0.06 |
| K–Y | 0.02 |
| K–Ag | 0.02 |
| K–K | 0.01 |

Its maxima above 0.6 that lie over 0.45 Å from every nucleus mark bonding pairs, lone pairs, or the closed outer shell of an anion or a cation. One this close to a heavy atom can lie inside its core. In a void with almost no density the function is unreliable. Those over 0.5 Å beyond the nearest atom's covalent radius aren't listed. This is the highest beside each site.

| Nearest site | ELF | Fractional position | Distance (Å) | Next nearest | Its distance (Å) |
| --- | --- | --- | --- | --- | --- |
| Br30 | 0.92 | 0.971 0.862 0.542 | 0.83 | Au2 | 2.80 |
| Br4 | 0.92 | 0.257 0.750 0.823 | 0.83 | Au1 | 2.80 |
| Br1 | 0.92 | 0.771 0.888 0.729 | 0.81 | Au1 | 2.77 |
| Br3 | 0.92 | 0.100 0.525 0.812 | 0.84 | Au2 | 2.85 |
| Br6 | 0.91 | 0.929 0.250 0.708 | 0.83 | Br2 | 3.19 |
| Br29 | 0.91 | 0.714 0.588 0.500 | 0.83 | Ag2 | 3.05 |
| Br18 | 0.91 | 0.286 0.075 0.156 | 0.84 | Ag1 | 3.16 |
| Br26 | 0.91 | 0.086 0.762 0.281 | 0.82 | Br17 | 2.99 |
| Br7 | 0.91 | 0.371 0.325 0.302 | 0.81 | Y1 | 3.34 |
| Br9 | 0.91 | 0.629 0.338 0.344 | 0.79 | Y2 | 3.35 |
| Br32 | 0.90 | 0.243 0.425 0.542 | 0.81 | Ag2 | 3.13 |
| Br23 | 0.90 | 0.629 0.675 0.677 | 0.80 | Y6 | 3.30 |
| Br27 | 0.90 | 0.343 0.862 0.135 | 0.84 | Br18 | 3.20 |
| Br34 | 0.90 | 0.914 0.900 0.365 | 0.82 | Br30 | 2.89 |
| Br20 | 0.90 | 0.943 0.600 0.021 | 0.82 | Br16 | 3.18 |
| Br42 | 0.90 | 0.657 0.812 0.521 | 0.83 | Y12 | 3.25 |
| Br19 | 0.90 | 0.814 0.375 0.927 | 0.81 | Y4 | 3.31 |
| Br40 | 0.90 | 0.057 0.062 0.625 | 0.79 | Br31 | 3.19 |
| Br37 | 0.90 | 0.600 0.000 0.021 | 0.80 | Br35 | 3.09 |
| Br28 | 0.90 | 0.657 0.475 0.188 | 0.82 | Y7 | 3.21 |
| Br21 | 0.90 | 0.400 0.662 0.635 | 0.84 | Br23 | 3.12 |
| Br13 | 0.90 | 0.343 0.512 0.792 | 0.84 | Y4 | 3.17 |
| Br12 | 0.90 | 0.071 0.400 0.948 | 0.83 | Br3 | 2.82 |
| Br38 | 0.90 | 0.500 0.112 0.240 | 0.81 | Y12 | 3.26 |
| Br14 | 0.90 | 0.671 0.138 0.854 | 0.87 | Y4 | 3.28 |
| Br35 | 0.90 | 0.400 0.975 0.958 | 0.84 | Br37 | 3.12 |
| Br41 | 0.90 | 0.386 0.200 0.531 | 0.83 | Y11 | 3.25 |
| Br22 | 0.90 | 0.514 0.550 0.406 | 0.86 | Br29 | 3.14 |
| Br11 | 0.90 | 0.186 0.625 0.062 | 0.78 | Y7 | 3.26 |
| Br5 | 0.90 | 0.814 0.038 0.583 | 0.81 | Br30 | 3.21 |
| Br39 | 0.90 | 0.186 0.288 0.729 | 0.81 | Br3 | 3.24 |
| Br24 | 0.90 | 0.500 0.775 0.906 | 0.84 | Y6 | 3.23 |
| Br8 | 0.90 | 0.514 0.312 0.042 | 0.79 | Y3 | 3.24 |
| Br25 | 0.90 | 0.300 0.925 0.375 | 0.83 | Y11 | 3.16 |
| Br33 | 0.90 | 0.714 0.738 0.281 | 0.83 | Y8 | 3.26 |
| Br10 | 0.90 | 0.500 0.450 0.594 | 0.83 | Y4 | 3.13 |
| Br2 | 0.90 | 0.929 0.162 0.875 | 0.81 | Ag1 | 3.09 |
| Br36 | 0.90 | 0.500 0.975 0.729 | 0.81 | Br1 | 3.07 |
| Br15 | 0.90 | 0.757 0.250 0.115 | 0.81 | Br28 | 3.31 |
| Br17 | 0.90 | 0.086 0.850 0.135 | 0.83 | Br26 | 3.04 |
| Br16 | 0.90 | 0.914 0.450 0.156 | 0.82 | Br20 | 3.20 |
| Br31 | 0.90 | 0.086 0.225 0.490 | 0.83 | Br41 | 3.22 |
| K2 | 0.88 | 0.971 0.462 0.354 | 0.70 | Br16 | 2.79 |
| K1 | 0.88 | 0.014 0.212 0.281 | 0.67 | Br16 | 2.74 |
| Y10 | 0.75 | 0.829 0.975 0.198 | 0.62 | Br34 | 2.38 |
| Y2 | 0.74 | 0.800 0.325 0.552 | 0.61 | Br6 | 2.30 |
| Y1 | 0.74 | 0.200 0.338 0.094 | 0.60 | Br12 | 2.22 |
| Y9 | 0.74 | 0.214 0.012 0.844 | 0.62 | Br35 | 2.26 |
| Y6 | 0.74 | 0.786 0.600 0.865 | 0.58 | Br19 | 2.27 |
| Y5 | 0.74 | 0.200 0.688 0.438 | 0.60 | Br26 | 2.25 |
| Y12 | 0.74 | 0.686 0.050 0.406 | 0.61 | Br34 | 2.23 |
| Y11 | 0.74 | 0.357 0.888 0.583 | 0.65 | Br21 | 2.20 |
| Y7 | 0.73 | 0.300 0.612 0.229 | 0.67 | Br26 | 2.25 |
| Y4 | 0.73 | 0.686 0.375 0.750 | 0.58 | Br6 | 2.27 |
| Y3 | 0.73 | 0.371 0.300 0.875 | 0.59 | Br13 | 2.23 |
| Y8 | 0.73 | 0.643 0.775 0.073 | 0.60 | Br37 | 2.21 |
| Au2 | 0.64 | 0.029 0.712 0.656 | 0.54 | Br30 | 2.13 |
| Au1 | 0.64 | 0.014 0.850 0.833 | 0.53 | Br4 | 2.13 |
| Ag1 | 0.63 | 0.000 0.112 0.062 | 0.52 | Br15 | 2.31 |
| Ag2 | 0.62 | 0.929 0.500 0.573 | 0.50 | Br29 | 2.23 |

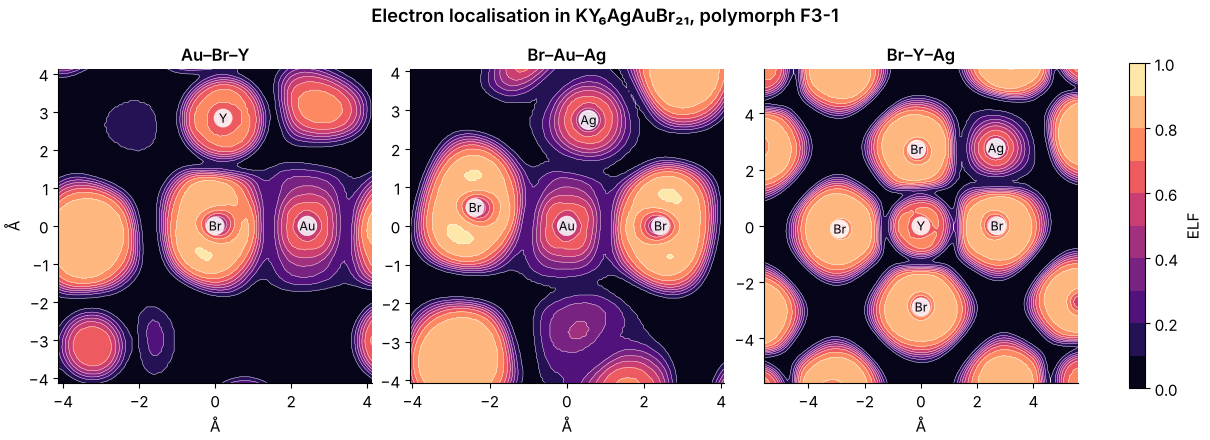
The electron localisation function of the valence electrons in planes through Au–Br–Y, Br–Au–Ag and Br–Y–Ag. Atoms within 0.35 Å of a plane are labelled, and values inside their cores mean nothing. Any specks or ragged edges where the density is low are numerical noise.

VASP averages an electron's electrostatic energy in the smooth density over a small sphere round each nucleus. Between atoms of one element, a lower energy tends to bind the core electrons more tightly. It isn't a core level, which also feels exchange and correlation, and the true shape of the atom's own shells inside its sphere. So calculated core levels can split by more or less. These are VASP's values in eV, with the atoms in order of atomic number.

```
 average (electrostatic) potential at core
       1 -84.8545       2 -84.9583       3 -69.7208       4 -68.7257       5 -69.9233
       6 -69.5513       7 -69.2062       8 -69.6939       9 -69.4746      10 -69.0941
      11 -69.5221      12 -69.1974      13 -69.1504      14 -69.3361      15 -69.3131
      16 -69.2978      17 -68.7168      18 -68.6861      19 -68.5027      20 -68.8351
      21 -69.1860      22 -69.3141      23 -69.4079      24 -69.2932      25 -69.4355
      26 -69.2404      27 -69.2920      28 -69.5352      29 -69.2627      30 -69.3177
      31 -69.0838      32 -69.7561      33 -68.8186      34 -69.1482      35 -69.1620
      36 -69.4704      37 -69.2855      38 -69.1397      39 -69.1951      40 -69.0618
      41 -69.1444      42 -69.3291      43 -69.3578      44 -69.3040      45 -44.2096
      46 -44.3533      47 -44.3709      48 -44.4516      49 -44.4996      50 -44.5120
      51 -44.5151      52 -44.3949      53 -44.2691      54 -44.1128      55 -44.4480
      56 -44.4938      57 -96.8777      58 -97.5923      59 -98.0114      60 -98.3415
```

| Site | Energy at the core (eV) | Below the element's mean (eV) | Madelung potential of the Bader charges (V) | Of the nominal charges (V) |
| --- | --- | --- | --- | --- |
| K1 | -84.855 | -0.05 | -5.71 | -7.59 |
| K2 | -84.958 | +0.05 | -5.51 | -7.18 |
| Y1 | -44.210 | -0.18 | -13.60 | -19.92 |
| Y2 | -44.353 | -0.03 | -13.13 | -18.95 |
| Y3 | -44.371 | -0.01 | -13.39 | -19.52 |
| Y4 | -44.452 | +0.07 | -13.10 | -18.93 |
| Y5 | -44.500 | +0.11 | -13.05 | -18.86 |
| Y6 | -44.512 | +0.13 | -12.97 | -18.61 |
| Y7 | -44.515 | +0.13 | -13.21 | -19.33 |
| Y8 | -44.395 | +0.01 | -13.40 | -19.60 |
| Y9 | -44.269 | -0.12 | -13.68 | -19.68 |
| Y10 | -44.113 | -0.27 | -13.79 | -20.19 |
| Y11 | -44.448 | +0.06 | -13.19 | -18.94 |
| Y12 | -44.494 | +0.11 | -13.19 | -19.17 |
| Ag1 | -96.878 | -0.36 | -5.49 | -9.60 |
| Ag2 | -97.592 | +0.36 | -3.72 | -6.06 |
| Au1 | -98.011 | -0.17 | -2.03 | -6.88 |
| Au2 | -98.341 | +0.17 | -1.31 | -5.31 |
| Br1 | -69.721 | +0.47 | +2.56 | +7.74 |
| Br2 | -68.726 | -0.52 | +4.30 | +7.41 |
| Br3 | -69.923 | +0.67 | +3.27 | +9.10 |
| Br4 | -69.551 | +0.30 | +2.42 | +7.05 |
| Br5 | -69.206 | -0.04 | +6.60 | +9.36 |
| Br6 | -69.694 | +0.44 | +6.77 | +10.63 |
| Br7 | -69.475 | +0.22 | +7.36 | +10.01 |
| Br8 | -69.094 | -0.16 | +6.39 | +8.99 |
| Br9 | -69.522 | +0.27 | +7.37 | +10.11 |
| Br10 | -69.197 | -0.05 | +6.79 | +9.85 |
| Br11 | -69.150 | -0.10 | +6.28 | +8.69 |
| Br12 | -69.336 | +0.09 | +6.49 | +9.27 |
| Br13 | -69.313 | +0.06 | +6.35 | +9.06 |
| Br14 | -69.298 | +0.05 | +6.18 | +8.81 |
| Br15 | -68.717 | -0.53 | +4.64 | +6.88 |
| Br16 | -68.686 | -0.56 | +5.94 | +7.65 |
| Br17 | -68.503 | -0.75 | +4.29 | +6.76 |
| Br18 | -68.835 | -0.41 | +5.03 | +7.40 |
| Br19 | -69.186 | -0.06 | +6.33 | +9.01 |
| Br20 | -69.314 | +0.06 | +6.48 | +9.56 |
| Br21 | -69.408 | +0.16 | +6.80 | +10.42 |
| Br22 | -69.293 | +0.04 | +6.83 | +9.67 |
| Br23 | -69.436 | +0.19 | +7.01 | +10.60 |
| Br24 | -69.240 | -0.01 | +6.49 | +8.93 |
| Br25 | -69.292 | +0.04 | +6.96 | +9.69 |
| Br26 | -69.535 | +0.29 | +7.44 | +10.02 |
| Br27 | -69.263 | +0.01 | +6.16 | +8.70 |
| Br28 | -69.318 | +0.07 | +6.30 | +8.86 |
| Br29 | -69.084 | -0.17 | +5.38 | +8.46 |
| Br30 | -69.756 | +0.51 | +3.43 | +8.67 |
| Br31 | -68.819 | -0.43 | +6.28 | +8.46 |
| Br32 | -69.148 | -0.10 | +5.31 | +8.78 |
| Br33 | -69.162 | -0.09 | +6.72 | +9.22 |
| Br34 | -69.470 | +0.22 | +7.32 | +9.75 |
| Br35 | -69.285 | +0.04 | +6.33 | +9.03 |
| Br36 | -69.140 | -0.11 | +6.48 | +9.04 |
| Br37 | -69.195 | -0.05 | +6.24 | +8.92 |
| Br38 | -69.062 | -0.19 | +6.52 | +9.13 |
| Br39 | -69.144 | -0.11 | +6.44 | +9.29 |
| Br40 | -69.329 | +0.08 | +6.67 | +10.30 |
| Br41 | -69.358 | +0.11 | +6.52 | +9.39 |
| Br42 | -69.304 | +0.05 | +6.49 | +9.31 |

The Madelung potentials are Ewald sums over point charges at the other nuclei. A higher one binds electrons more tightly, but it leaves out the atom's own charge and the shapes of its neighbours, so it need not follow small shifts. Their energy, E = ½ Σ qV, is -4.31 eV per atom with the Bader charges and -9.30 with the nominal ones.

## Thermal expansion and heat capacity of polymorph F3-1

The phonons here are calculated in the learned interatomic potential that was used for the structure search.

A harmonic crystal doesn't expand. A real one does because its frequencies change with strain, so that straining it can lower the phonons' free energy at the cost of some elastic energy. Two routes are taken. The first expands to first order about the static structure, which gives every direction. The second finds the least of the free energy over several volumes, which also gives the bulk modulus against temperature, but it keeps the static shape of the cell at each volume. Neither includes the change of frequency that the phonons' own amplitudes bring.

### Polymorph F3-1

The structure (P1, 60 atoms) was taken from DFT and relaxed again in the learned potential, since phonons need a structure at rest in the forces that are used. Its volume went from 33.575 to 33.455 Å³ per atom, a change of −0.4%, and the furthest that an atom moved within the cell was 0.122 Å. The conventional cell is then a = 10.820, b = 12.156 and c = 15.903 Å, with α = 82.9°, β = 84.8° and γ = 75.7°.

The force constants come from moving each of the 60 atoms of the primitive cell by ±0.02 Å along three axes, in a supercell of 1200 atoms whose shortest repeat is 36.3 Å. On a mesh of 8×6×6 wave vectors, which avoids Γ, the frequencies reach 7.73 THz and average 3.34 THz. As interpolated, the lowest is imaginary, at 0.05i THz, and the 0.01% of the modes that are imaginary or under 0.1 THz are left out of every sum.

The softest interpolated modes were calculated again in supercells that hold their wave vectors, which are given in the conventional cell's reciprocal axes.

| q | Atoms in the supercell | Lowest mode as interpolated (THz) | Calculated directly (THz) |
| --- | --- | --- | --- |
| (−1/11, 1/11, −1/11) | 660 | 0.06i | 0.11 |

The mesh's modes are spread as follows, per atom of the crystal. Each mode is divided among the elements by their shares of its kinetic energy.

| Frequency (THz) | All | K | Br | Y | Ag | Au |
| --- | --- | --- | --- | --- | --- | --- |
| 0.00 to 0.26 | 0.0051 | 0.0001 | 0.0033 | 0.0010 | 0.0002 | 0.0004 |
| 0.26 to 0.52 | 0.0543 | 0.0020 | 0.0331 | 0.0081 | 0.0052 | 0.0059 |
| 0.52 to 0.77 | 0.1464 | 0.0075 | 0.0899 | 0.0174 | 0.0165 | 0.0150 |
| 0.77 to 1.03 | 0.1527 | 0.0028 | 0.0980 | 0.0223 | 0.0146 | 0.0150 |
| 1.03 to 1.29 | 0.1616 | 0.0023 | 0.1095 | 0.0249 | 0.0134 | 0.0115 |
| 1.29 to 1.55 | 0.2307 | 0.0026 | 0.1718 | 0.0343 | 0.0067 | 0.0153 |
| 1.55 to 1.80 | 0.2089 | 0.0026 | 0.1685 | 0.0233 | 0.0050 | 0.0095 |
| 1.80 to 2.06 | 0.1351 | 0.0026 | 0.1123 | 0.0141 | 0.0025 | 0.0037 |
| 2.06 to 2.32 | 0.1227 | 0.0028 | 0.1015 | 0.0149 | 0.0015 | 0.0020 |
| 2.32 to 2.58 | 0.0978 | 0.0018 | 0.0780 | 0.0162 | 0.0011 | 0.0007 |
| 2.58 to 2.83 | 0.0944 | 0.0018 | 0.0652 | 0.0156 | 0.0064 | 0.0055 |
| 2.83 to 3.09 | 0.1569 | 0.0022 | 0.1192 | 0.0277 | 0.0072 | 0.0007 |
| 3.35 to 3.61 | 0.0333 | 0.0134 | 0.0186 | 0.0005 | 0.0009 | 0.0000 |
| 3.61 to 3.87 | 0.1365 | 0.0015 | 0.1225 | 0.0031 | 0.0093 | 0.0001 |
| 3.87 to 4.12 | 0.2105 | 0.0009 | 0.2003 | 0.0042 | 0.0048 | 0.0004 |
| 4.12 to 4.38 | 0.1197 | 0.0011 | 0.1128 | 0.0022 | 0.0033 | 0.0003 |
| 4.38 to 4.64 | 0.0285 | 0.0111 | 0.0163 | 0.0011 | 0.0000 | 0.0000 |
| 4.64 to 4.90 | 0.2049 | 0.0262 | 0.1705 | 0.0077 | 0.0005 | 0.0001 |
| 4.90 to 5.15 | 0.0833 | 0.0105 | 0.0493 | 0.0235 | 0.0001 | 0.0000 |
| 5.15 to 5.41 | 0.0378 | 0.0006 | 0.0178 | 0.0193 | 0.0001 | 0.0002 |
| 5.41 to 5.67 | 0.0834 | 0.0011 | 0.0373 | 0.0447 | 0.0002 | 0.0001 |
| 5.67 to 5.93 | 0.0719 | 0.0010 | 0.0313 | 0.0393 | 0.0002 | 0.0000 |
| 5.93 to 6.19 | 0.0565 | 0.0004 | 0.0292 | 0.0267 | 0.0001 | 0.0001 |
| 6.19 to 6.44 | 0.0947 | 0.0004 | 0.0458 | 0.0482 | 0.0001 | 0.0001 |
| 6.44 to 6.70 | 0.0928 | 0.0004 | 0.0311 | 0.0611 | 0.0001 | 0.0001 |
| 6.70 to 6.96 | 0.0762 | 0.0003 | 0.0244 | 0.0513 | 0.0001 | 0.0001 |
| 6.96 to 7.22 | 0.0528 | 0.0002 | 0.0174 | 0.0348 | 0.0001 | 0.0004 |
| 7.22 to 7.47 | 0.0171 | 0.0001 | 0.0061 | 0.0105 | 0.0000 | 0.0005 |
| 7.47 to 7.73 | 0.0334 | 0.0000 | 0.0191 | 0.0022 | 0.0000 | 0.0122 |

#### Heat capacity and entropy

With x = hν/kT, a mode adds k·x²eˣ/(eˣ − 1)² to the heat capacity, k[x/(eˣ − 1) − ln(1 − e⁻ˣ)] to the entropy, and hν/2 + kT ln(1 − e⁻ˣ) to the free energy. These are averaged over the mesh, and given per atom. The mean square frequency is 15.14 THz², which corresponds to a Debye temperature of (h/k)·√(5⟨ν²⟩/3) = 241 K.

| T (K) | Free energy (meV) | Energy (meV) | Entropy (k) | Cv (k) | Cv (J/(g K)) |
| --- | --- | --- | --- | --- | --- |
| 0 | 20.73 | 20.73 | 0.0000 | 0.0000 | 0.0000 |
| 30 | 20.12 | 21.79 | 0.6456 | 0.9602 | 0.0937 |
| 40 | 19.43 | 22.76 | 0.9654 | 1.2706 | 0.1240 |
| 50 | 18.46 | 23.97 | 1.2786 | 1.5397 | 0.1503 |
| 75 | 14.91 | 27.87 | 2.0059 | 2.0433 | 0.1995 |
| 100 | 9.89 | 32.64 | 2.6399 | 2.3535 | 0.2297 |
| 125 | 3.60 | 37.93 | 3.1871 | 2.5436 | 0.2483 |
| 150 | −3.79 | 43.55 | 3.6623 | 2.6642 | 0.2601 |
| 200 | −21.34 | 55.35 | 4.4497 | 2.7992 | 0.2732 |
| 250 | −41.92 | 67.57 | 5.0824 | 2.8675 | 0.2799 |
| 300 | −64.98 | 80.02 | 5.6089 | 2.9064 | 0.2837 |
| 350 | −90.14 | 92.60 | 6.0589 | 2.9304 | 0.2860 |
| 400 | −117.11 | 105.26 | 6.4513 | 2.9463 | 0.2876 |
| 450 | −145.67 | 117.98 | 6.7990 | 2.9573 | 0.2887 |
| 500 | −175.65 | 130.74 | 7.1110 | 2.9653 | 0.2894 |
| 600 | −239.33 | 156.34 | 7.6527 | 2.9757 | 0.2905 |
| 700 | −307.31 | 182.01 | 8.1119 | 2.9820 | 0.2911 |
| 800 | −378.96 | 207.73 | 8.5104 | 2.9861 | 0.2915 |
| 900 | −453.85 | 233.47 | 8.8622 | 2.9889 | 0.2918 |
| 1000 | −531.60 | 259.24 | 9.1773 | 2.9910 | 0.2920 |

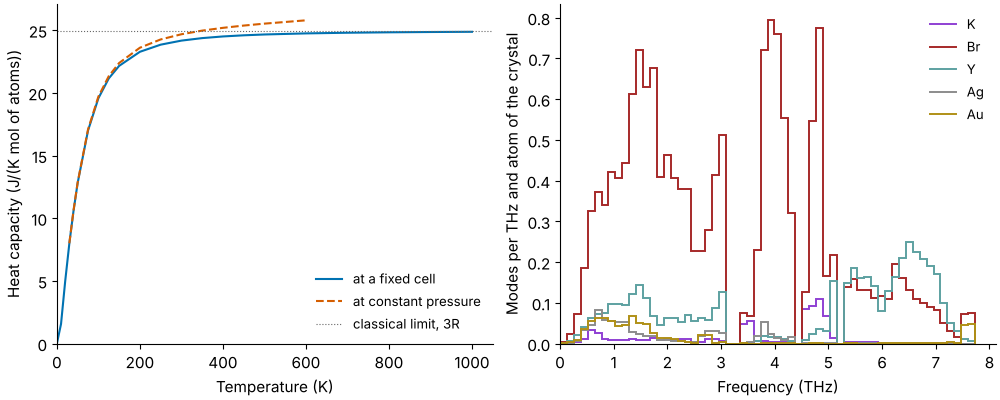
The lattice's heat capacity in F3-1 (left), and the density of the phonons from which it comes, divided among the elements by their shares of each mode's kinetic energy (right). The curve at constant pressure ends before the strain from warming passes 1.7% in the mean or 3% in one direction.

#### Stiffness

The cell was strained by ±0.6% in each of the six Voigt directions, with shears as engineering strains, and its atoms were relaxed each time. x, y and z are the Cartesian axes in which the conventional cell's unit vectors are a = (1.000, 0.000, 0.001), b = (0.247, 0.969, 0.000), c = (0.089, 0.104, 0.991). Stresses are in GPa, and positive in tension.

| Strain | xx | yy | zz | yz | xz | xy | Energy (meV/atom) | Largest shift (Å) |
| --- | --- | --- | --- | --- | --- | --- | --- | --- |
| +xx | 0.106 | 0.053 | 0.051 | 0.001 | −0.004 | 0.017 | 0.071 | 0.029 |
| −xx | −0.116 | −0.055 | −0.055 | −0.001 | 0.003 | −0.016 | 0.075 | 0.028 |
| +yy | 0.052 | 0.105 | 0.053 | 0.021 | 0.004 | 0.009 | 0.067 | 0.022 |
| −yy | −0.056 | −0.116 | −0.055 | −0.021 | −0.004 | −0.007 | 0.071 | 0.021 |
| +zz | 0.052 | 0.052 | 0.120 | 0.022 | −0.012 | 0.006 | 0.079 | 0.028 |
| −zz | −0.054 | −0.055 | −0.125 | −0.022 | 0.012 | −0.006 | 0.081 | 0.028 |
| +yz | 0.001 | 0.021 | 0.021 | 0.038 | 0.001 | 0.010 | 0.027 | 0.012 |
| −yz | −0.001 | −0.021 | −0.022 | −0.038 | −0.001 | −0.010 | 0.027 | 0.013 |
| +xz | −0.004 | 0.004 | −0.013 | 0.001 | 0.032 | −0.003 | 0.020 | 0.026 |
| −xz | 0.003 | −0.005 | 0.012 | −0.001 | −0.033 | 0.003 | 0.020 | 0.026 |
| +xy | 0.016 | 0.007 | 0.006 | 0.010 | −0.003 | 0.040 | 0.029 | 0.012 |
| −xy | −0.016 | −0.008 | −0.006 | −0.010 | 0.003 | −0.040 | 0.029 | 0.012 |

Each column of the stiffness is the difference between two such stresses over 0.012. So C₁₁ = (0.106 − (−0.116))/0.012 = 18.5 GPa. Making the matrix symmetric and giving it the relaxed structure's symmetry changes no entry by more than 0.1 GPa.

| C (GPa) | xx | yy | zz | yz | xz | xy |
| --- | --- | --- | --- | --- | --- | --- |
| xx | 18.5 | 9.0 | 8.8 | 0.2 | −0.6 | 2.7 |
| yy | 9.0 | 18.4 | 8.9 | 3.5 | 0.7 | 1.3 |
| zz | 8.8 | 8.9 | 20.4 | 3.6 | −2.0 | 1.0 |
| yz | 0.2 | 3.5 | 3.6 | 6.3 | 0.2 | 1.7 |
| xz | −0.6 | 0.7 | −2.0 | 0.2 | 5.4 | −0.5 |
| xy | 2.7 | 1.3 | 1.0 | 1.7 | −0.5 | 6.7 |

Its least eigenvalue is 3.3 GPa, so it resists every strain. Its inverse is the compliance S, and one over the sum of S's upper left nine entries is the static bulk modulus under even pressure, 11.1 GPa.

#### Grüneisen parameters

The force constants were calculated again in each of the twelve strained cells. A mode with eigenvector e and angular frequency ω then has γᵢ = −⟨e|∂D/∂εᵢ|e⟩/(2ω²) = −∂ln ω/∂εᵢ, where D is the dynamical matrix, and its volume parameter is the mean of γ along x, y and z. The optical modes at Γ are these. Modes within 0.005 THz share their mean. No separate long-range electric term is added to the phonons, so the splitting of longitudinal from transverse optical modes is missing at Γ and rough near it.

| Mode | THz | Mostly | γ xx | γ yy | γ zz | γ volume |
| --- | --- | --- | --- | --- | --- | --- |
| 4 | 0.46 | Br 51% | 0.35 | 2.35 | 1.09 | 1.26 |
| 5 | 0.52 | Br 66% | 1.72 | 0.61 | 3.33 | 1.89 |
| 6 | 0.54 | Br 67% | 2.21 | 3.33 | 5.39 | 3.65 |
| 7 | 0.58 | Br 65% | 3.00 | 1.82 | 3.63 | 2.82 |
| 8 | 0.60 | Br 59% | 3.71 | 4.11 | 2.50 | 3.44 |
| 9 | 0.66 | Br 66% | 4.10 | 3.81 | 2.25 | 3.39 |
| 10 | 0.70 | Br 47% | 0.20 | 1.90 | 2.19 | 1.43 |
| 11 | 0.71 | Br 59% | 1.61 | 1.31 | 3.11 | 2.01 |
| 12 | 0.74 | Br 61% | 1.18 | 1.65 | 1.22 | 1.35 |
| 13 | 0.76 | Br 70% | 1.75 | 3.16 | 0.79 | 1.90 |
| 14 | 0.79 | Br 62% | 1.24 | 2.71 | 1.16 | 1.71 |
| 15 | 0.81 | Br 59% | 1.90 | 3.50 | 1.59 | 2.33 |
| 16 | 0.86 | Br 67% | 1.27 | 1.83 | 2.15 | 1.75 |
| 17 | 0.90 | Br 60% | 1.23 | 0.66 | 1.37 | 1.09 |
| 18 | 0.96 | Br 61% | 0.92 | 2.03 | 1.85 | 1.60 |
| 19 | 0.97 | Br 70% | 0.91 | 2.58 | 0.76 | 1.42 |
| 20 | 1.00 | Br 69% | 1.21 | 1.07 | 1.79 | 1.36 |
| 21 | 1.03 | Br 61% | 1.26 | 1.52 | 1.93 | 1.57 |
| 22 | 1.06 | Br 74% | 1.01 | 1.47 | 1.50 | 1.33 |
| 23 | 1.10 | Br 68% | 1.45 | 1.89 | 1.50 | 1.61 |
| 24 | 1.12 | Br 69% | 1.76 | 1.74 | 1.10 | 1.53 |
| 25 | 1.13 | Br 65% | 1.59 | 1.12 | 1.35 | 1.36 |
| 26 | 1.16 | Br 61% | 0.35 | 0.88 | 1.07 | 0.77 |
| 27 | 1.17 | Br 66% | 0.91 | 1.66 | 1.24 | 1.27 |
| 28 | 1.22 | Br 76% | 0.96 | 1.09 | 1.44 | 1.16 |
| 29 | 1.26 | Br 63% | 0.79 | 1.08 | 1.03 | 0.97 |
| 30 | 1.27 | Br 66% | 0.93 | 0.47 | 0.72 | 0.71 |
| 31 | 1.29 | Br 67% | 0.71 | 0.66 | 0.87 | 0.75 |
| 32 | 1.32 | Br 75% | 1.16 | 0.67 | 0.87 | 0.90 |
| 33 | 1.32 | Br 61% | 1.16 | 0.67 | 0.87 | 0.90 |
| 34 | 1.36 | Br 64% | 1.28 | 0.53 | 0.86 | 0.89 |
| 35 | 1.37 | Br 69% | 1.21 | 0.89 | 1.01 | 1.04 |
| 36 | 1.40 | Br 76% | 1.24 | 0.62 | 1.04 | 0.96 |
| 37 | 1.40 | Br 74% | 1.24 | 0.62 | 1.04 | 0.96 |
| 38 | 1.44 | Br 77% | 1.05 | 0.97 | 1.24 | 1.09 |
| 39 | 1.44 | Br 73% | 0.94 | 0.97 | 0.95 | 0.95 |
| 40 | 1.46 | Br 78% | 1.11 | 0.98 | 0.89 | 0.99 |
| 41 | 1.47 | Br 80% | 1.26 | 1.28 | 0.95 | 1.16 |
| 42 | 1.49 | Br 71% | 0.87 | 0.83 | 0.98 | 0.89 |
| 43 | 1.51 | Br 76% | 1.00 | 0.87 | 0.88 | 0.92 |
| 44 | 1.53 | Br 69% | 0.73 | 0.67 | 0.53 | 0.64 |
| 45 | 1.55 | Br 73% | 1.26 | 0.80 | 1.00 | 1.02 |
| 46 | 1.57 | Br 86% | 1.02 | 0.99 | 1.09 | 1.03 |
| 47 | 1.58 | Br 77% | 1.02 | 0.99 | 1.09 | 1.03 |
| 48 | 1.59 | Br 82% | 1.11 | 0.85 | 0.87 | 0.94 |
| 49 | 1.60 | Br 82% | 0.95 | 0.80 | 1.11 | 0.96 |
| 50 | 1.61 | Br 81% | 0.54 | 1.10 | 1.05 | 0.90 |
| 51 | 1.64 | Br 70% | 0.81 | 0.60 | 0.77 | 0.73 |
| 52 | 1.64 | Br 77% | 1.05 | 0.87 | 0.81 | 0.91 |
| 53 | 1.66 | Br 84% | 0.99 | 0.52 | 1.13 | 0.88 |
| 54 | 1.70 | Br 84% | 0.67 | 0.92 | 0.97 | 0.85 |
| 55 | 1.73 | Br 86% | 0.57 | 0.81 | 0.83 | 0.74 |
| 56 | 1.75 | Br 87% | 0.88 | 1.09 | 1.12 | 1.03 |
| 57 | 1.76 | Br 84% | 0.63 | 0.88 | 1.44 | 0.98 |
| 58 | 1.79 | Br 88% | 1.05 | 1.00 | 1.57 | 1.20 |
| 59 | 1.81 | Br 85% | 0.97 | 0.80 | 1.38 | 1.05 |
| 60 | 1.81 | Br 86% | 0.97 | 0.80 | 1.38 | 1.05 |
| 61 | 1.85 | Br 86% | 0.98 | 0.66 | 1.45 | 1.03 |
| 62 | 1.95 | Br 83% | 0.69 | 0.87 | 1.05 | 0.87 |
| 63 | 1.98 | Br 80% | 0.55 | 0.10 | 1.14 | 0.60 |
| 64 | 1.99 | Br 85% | 0.64 | 0.78 | 1.33 | 0.92 |
| 65 | 2.05 | Br 78% | 0.45 | 0.22 | 0.80 | 0.49 |
| 66 | 2.07 | Br 81% | 0.54 | 0.42 | 0.97 | 0.64 |
| 67 | 2.10 | Br 84% | 0.64 | 0.21 | 0.82 | 0.56 |
| 68 | 2.12 | Br 82% | 0.67 | 0.06 | 0.62 | 0.45 |
| 69 | 2.17 | Br 81% | 0.45 | 0.62 | 0.74 | 0.60 |
| 70 | 2.19 | Br 86% | 0.62 | 0.46 | 0.52 | 0.53 |
| 71 | 2.20 | Br 82% | 0.36 | 0.64 | 0.79 | 0.60 |
| 72 | 2.23 | Br 84% | 0.63 | 0.82 | 0.80 | 0.75 |
| 73 | 2.30 | Br 87% | 0.52 | 0.83 | 1.46 | 0.94 |
| 74 | 2.34 | Br 85% | 0.58 | 0.83 | 1.10 | 0.84 |
| 75 | 2.37 | Br 78% | 0.23 | 0.79 | 0.79 | 0.60 |
| 76 | 2.41 | Br 80% | 0.60 | 0.53 | 0.57 | 0.57 |
| 77 | 2.43 | Br 81% | 0.57 | 0.60 | 0.81 | 0.66 |
| 78 | 2.52 | Br 76% | 0.52 | 0.51 | 0.54 | 0.53 |
| 79 | 2.57 | Br 72% | 0.67 | 0.45 | 0.71 | 0.61 |
| 80 | 2.64 | Br 62% | 0.78 | 0.71 | 0.38 | 0.62 |
| 81 | 2.66 | Br 75% | 0.62 | 0.48 | 0.62 | 0.57 |
| 82 | 2.72 | Br 75% | 0.71 | 0.42 | 0.80 | 0.64 |
| 83 | 2.74 | Br 55% | 0.73 | 0.76 | 0.20 | 0.56 |
| 84 | 2.77 | Br 77% | 0.59 | 0.49 | 0.70 | 0.59 |
| 85 | 2.82 | Br 68% | 0.60 | 0.41 | 0.33 | 0.44 |
| 86 | 2.87 | Br 82% | 1.23 | 0.65 | 1.36 | 1.08 |
| 87 | 2.91 | Br 81% | 0.91 | 0.62 | 0.97 | 0.83 |
| 88 | 2.93 | Br 74% | 1.08 | 0.63 | 1.02 | 0.91 |
| 89 | 2.97 | Br 73% | 0.46 | 0.69 | 0.44 | 0.53 |
| 90 | 2.98 | Br 85% | 0.92 | 0.46 | 1.24 | 0.87 |
| 91 | 3.01 | Br 73% | 0.45 | 0.45 | 0.41 | 0.44 |
| 92 | 3.03 | Br 78% | 0.34 | 0.52 | 0.54 | 0.47 |
| 93 | 3.05 | Br 72% | 0.61 | 0.33 | 0.36 | 0.43 |
| 94 | 3.06 | Br 72% | 0.41 | 0.28 | 0.33 | 0.34 |
| 95 | 3.42 | Br 59% | 1.34 | 0.06 | 2.40 | 1.27 |
| 96 | 3.53 | Br 52% | 1.33 | 0.66 | 2.73 | 1.57 |
| 97 | 3.61 | Br 86% | 1.22 | 0.38 | 0.10 | 0.56 |
| 98 | 3.69 | Br 91% | 0.39 | 0.39 | 0.29 | 0.36 |
| 99 | 3.76 | Br 72% | 0.32 | 0.41 | 0.39 | 0.37 |
| 100 | 3.76 | Br 94% | 0.32 | 0.41 | 0.39 | 0.37 |
| 101 | 3.80 | Br 89% | 0.52 | 0.50 | 0.46 | 0.49 |
| 102 | 3.83 | Br 94% | 0.42 | 0.51 | 0.37 | 0.43 |
| 103 | 3.84 | Br 94% | 0.42 | 0.51 | 0.37 | 0.43 |
| 104 | 3.85 | Br 94% | 0.36 | 0.47 | 0.28 | 0.37 |
| 105 | 3.87 | Br 94% | 0.49 | 0.59 | 0.48 | 0.52 |
| 106 | 3.90 | Br 95% | 0.58 | 0.61 | 0.41 | 0.53 |
| 107 | 3.92 | Br 95% | 0.29 | 0.43 | 0.31 | 0.34 |
| 108 | 3.93 | Br 96% | 0.43 | 0.53 | 0.35 | 0.44 |
| 109 | 3.94 | Br 95% | 0.40 | 0.48 | 0.53 | 0.47 |
| 110 | 3.95 | Br 93% | 0.51 | 0.55 | 0.28 | 0.44 |
| 111 | 3.96 | Br 97% | 0.46 | 0.55 | 0.34 | 0.45 |
| 112 | 4.00 | Br 98% | 0.46 | 0.59 | 0.50 | 0.52 |
| 113 | 4.05 | Br 93% | 0.49 | 0.49 | 0.52 | 0.50 |
| 114 | 4.05 | Br 93% | 0.44 | 0.54 | 0.37 | 0.45 |
| 115 | 4.08 | Br 96% | 0.50 | 0.58 | 0.49 | 0.52 |
| 116 | 4.10 | Br 94% | 0.52 | 0.70 | 0.40 | 0.54 |
| 117 | 4.12 | Br 97% | 0.53 | 0.58 | 0.51 | 0.54 |
| 118 | 4.14 | Br 96% | 0.49 | 0.60 | 0.67 | 0.59 |
| 119 | 4.15 | Br 95% | 0.49 | 0.53 | 0.47 | 0.50 |
| 120 | 4.17 | Br 96% | 0.40 | 0.54 | 0.29 | 0.41 |
| 121 | 4.23 | Br 96% | 0.50 | 0.53 | 0.64 | 0.55 |
| 122 | 4.25 | Br 97% | 0.53 | 0.46 | 0.56 | 0.52 |
| 123 | 4.30 | Br 97% | 0.65 | 0.56 | 0.64 | 0.62 |
| 124 | 4.38 | Br 85% | 0.83 | 0.52 | 0.47 | 0.61 |
| 125 | 4.53 | K 55% | 0.80 | 0.63 | 1.95 | 1.13 |
| 126 | 4.63 | Br 78% | 0.49 | 0.44 | 0.81 | 0.58 |
| 127 | 4.68 | Br 75% | 0.70 | 0.53 | 0.96 | 0.73 |
| 128 | 4.72 | Br 66% | 0.74 | 0.58 | 1.21 | 0.84 |
| 129 | 4.74 | Br 92% | 0.26 | 0.35 | 0.46 | 0.36 |
| 130 | 4.75 | Br 95% | 0.27 | 0.39 | 0.45 | 0.37 |
| 131 | 4.75 | Br 81% | 0.58 | 0.48 | 0.79 | 0.62 |
| 132 | 4.79 | Br 88% | 0.48 | 0.50 | 0.57 | 0.52 |
| 133 | 4.79 | Br 92% | 0.48 | 0.50 | 0.57 | 0.52 |
| 134 | 4.80 | Br 71% | 0.53 | 0.53 | 0.81 | 0.62 |
| 135 | 4.81 | Br 97% | 0.34 | 0.40 | 0.38 | 0.37 |
| 136 | 4.83 | Br 89% | 0.40 | 0.45 | 0.58 | 0.47 |
| 137 | 4.83 | Br 66% | 0.79 | 0.66 | 1.06 | 0.83 |
| 138 | 4.87 | Br 91% | 0.37 | 0.47 | 0.46 | 0.43 |
| 139 | 4.92 | Br 56% | 0.75 | 0.63 | 1.11 | 0.83 |
| 140 | 4.97 | Br 70% | 0.63 | 0.49 | 0.70 | 0.60 |
| 141 | 5.03 | Br 57% | 0.47 | 0.58 | 0.58 | 0.54 |
| 142 | 5.07 | Br 54% | 0.54 | 0.56 | 0.52 | 0.54 |
| 143 | 5.14 | Br 57% | 0.41 | 0.57 | 0.62 | 0.53 |
| 144 | 5.30 | Y 52% | 0.14 | 0.49 | 0.18 | 0.27 |
| 145 | 5.33 | Y 51% | 0.37 | 0.45 | 0.51 | 0.44 |
| 146 | 5.41 | Y 54% | 0.46 | 0.40 | 0.40 | 0.42 |
| 147 | 5.41 | Y 53% | 0.32 | 0.50 | 0.35 | 0.39 |
| 148 | 5.51 | Y 53% | 0.46 | 0.43 | 0.54 | 0.48 |
| 149 | 5.57 | Y 54% | 0.29 | 0.48 | 0.31 | 0.36 |
| 150 | 5.60 | Y 55% | 0.35 | 0.49 | 0.32 | 0.39 |
| 151 | 5.63 | Y 56% | 0.44 | 0.43 | 0.44 | 0.44 |
| 152 | 5.70 | Y 54% | 0.42 | 0.54 | 0.60 | 0.52 |
| 153 | 5.77 | Y 55% | 0.32 | 0.41 | 0.63 | 0.45 |
| 154 | 5.81 | Y 53% | 0.36 | 0.57 | 0.50 | 0.48 |
| 155 | 5.88 | Y 54% | 0.46 | 0.54 | 0.39 | 0.46 |
| 156 | 5.99 | Br 53% | 0.47 | 0.42 | 0.26 | 0.38 |
| 157 | 6.04 | Br 68% | 0.52 | 0.20 | 0.14 | 0.29 |
| 158 | 6.15 | Y 57% | 0.31 | 0.28 | 0.28 | 0.29 |
| 159 | 6.21 | Y 52% | 0.37 | 0.34 | 0.34 | 0.35 |
| 160 | 6.27 | Y 57% | 0.30 | 0.35 | 0.30 | 0.32 |
| 161 | 6.29 | Br 79% | 0.37 | 0.33 | 0.39 | 0.36 |
| 162 | 6.37 | Y 64% | 0.30 | 0.33 | 0.43 | 0.35 |
| 163 | 6.45 | Y 51% | 0.40 | 0.38 | 0.46 | 0.41 |
| 164 | 6.48 | Y 65% | 0.35 | 0.44 | 0.23 | 0.34 |
| 165 | 6.49 | Y 63% | 0.48 | 0.35 | 0.38 | 0.40 |
| 166 | 6.51 | Y 66% | 0.42 | 0.38 | 0.36 | 0.38 |
| 167 | 6.57 | Y 67% | 0.41 | 0.35 | 0.32 | 0.36 |
| 168 | 6.62 | Y 67% | 0.35 | 0.41 | 0.39 | 0.38 |
| 169 | 6.63 | Y 67% | 0.35 | 0.41 | 0.39 | 0.38 |
| 170 | 6.68 | Y 66% | 0.27 | 0.23 | 0.45 | 0.32 |
| 171 | 6.72 | Y 66% | 0.26 | 0.39 | 0.49 | 0.38 |
| 172 | 6.73 | Y 66% | 0.35 | 0.36 | 0.40 | 0.37 |
| 173 | 6.85 | Y 66% | 0.22 | 0.25 | 0.48 | 0.32 |
| 174 | 6.89 | Y 68% | 0.42 | 0.34 | 0.44 | 0.40 |
| 175 | 6.92 | Y 68% | 0.28 | 0.22 | 0.49 | 0.33 |
| 176 | 6.94 | Y 69% | 0.33 | 0.35 | 0.48 | 0.38 |
| 177 | 7.01 | Y 67% | 0.37 | 0.35 | 0.35 | 0.35 |
| 178 | 7.14 | Y 66% | 0.35 | 0.31 | 0.42 | 0.36 |
| 179 | 7.53 | Br 58% | 0.79 | 0.18 | 0.14 | 0.37 |
| 180 | 7.69 | Br 59% | 0.22 | 0.17 | 0.37 | 0.25 |

Over the whole mesh, with the branches numbered by frequency at each wave vector:

| Branch | Range (THz) | Mean γ | Its standard deviation | Heat capacity at 300 K (k) | Mostly |
| --- | --- | --- | --- | --- | --- |
| 1 | 0.05i to 0.44 | 3.27 | 1.75 | 0.986 | Br 65% |
| 2 | 0.10 to 0.49 | 2.57 | 0.94 | 0.993 | Br 62% |
| 3 | 0.22 to 0.52 | 2.59 | 0.69 | 1.000 | Br 59% |
| 4 | 0.41 to 0.56 | 2.38 | 0.49 | 0.999 | Br 59% |
| 5 | 0.47 to 0.59 | 2.53 | 0.60 | 0.999 | Br 62% |
| 6 | 0.54 to 0.62 | 2.68 | 0.60 | 0.999 | Br 63% |
| 7 | 0.56 to 0.66 | 2.59 | 0.52 | 0.999 | Br 64% |
| 8 | 0.59 to 0.69 | 2.60 | 0.53 | 0.999 | Br 64% |
| 9 | 0.64 to 0.71 | 2.41 | 0.53 | 0.999 | Br 63% |
| 10 | 0.67 to 0.74 | 2.18 | 0.48 | 0.999 | Br 61% |
| 11 | 0.69 to 0.76 | 1.99 | 0.53 | 0.999 | Br 59% |
| 12 | 0.71 to 0.79 | 1.85 | 0.48 | 0.999 | Br 59% |
| 13 | 0.74 to 0.82 | 1.93 | 0.41 | 0.999 | Br 60% |
| 14 | 0.76 to 0.84 | 1.91 | 0.35 | 0.999 | Br 60% |
| 15 | 0.80 to 0.88 | 1.87 | 0.36 | 0.999 | Br 63% |
| 16 | 0.83 to 0.91 | 1.93 | 0.34 | 0.998 | Br 64% |
| 17 | 0.87 to 0.93 | 1.82 | 0.33 | 0.998 | Br 63% |
| 18 | 0.90 to 0.96 | 1.82 | 0.41 | 0.998 | Br 64% |
| 19 | 0.92 to 0.98 | 1.70 | 0.27 | 0.998 | Br 66% |
| 20 | 0.94 to 1.02 | 1.63 | 0.21 | 0.998 | Br 67% |
| 21 | 0.97 to 1.06 | 1.63 | 0.20 | 0.998 | Br 67% |
| 22 | 0.99 to 1.09 | 1.57 | 0.20 | 0.998 | Br 67% |
| 23 | 1.01 to 1.10 | 1.47 | 0.17 | 0.998 | Br 67% |
| 24 | 1.04 to 1.13 | 1.34 | 0.18 | 0.998 | Br 67% |
| 25 | 1.07 to 1.16 | 1.32 | 0.18 | 0.997 | Br 66% |
| 26 | 1.09 to 1.18 | 1.18 | 0.16 | 0.997 | Br 66% |
| 27 | 1.13 to 1.20 | 1.21 | 0.17 | 0.997 | Br 66% |
| 28 | 1.17 to 1.22 | 1.15 | 0.15 | 0.997 | Br 67% |
| 29 | 1.19 to 1.25 | 1.00 | 0.17 | 0.997 | Br 69% |
| 30 | 1.22 to 1.29 | 0.93 | 0.14 | 0.997 | Br 70% |
| 31 | 1.24 to 1.30 | 0.90 | 0.15 | 0.997 | Br 71% |
| 32 | 1.27 to 1.33 | 0.90 | 0.11 | 0.996 | Br 72% |
| 33 | 1.28 to 1.34 | 0.94 | 0.13 | 0.996 | Br 75% |
| 34 | 1.30 to 1.36 | 0.94 | 0.13 | 0.996 | Br 73% |
| 35 | 1.33 to 1.37 | 0.94 | 0.14 | 0.996 | Br 70% |
| 36 | 1.35 to 1.40 | 0.95 | 0.14 | 0.996 | Br 72% |
| 37 | 1.36 to 1.42 | 0.90 | 0.12 | 0.996 | Br 74% |
| 38 | 1.39 to 1.44 | 0.87 | 0.13 | 0.996 | Br 75% |
| 39 | 1.41 to 1.45 | 0.93 | 0.13 | 0.996 | Br 78% |
| 40 | 1.43 to 1.47 | 0.91 | 0.12 | 0.996 | Br 76% |
| 41 | 1.45 to 1.49 | 0.87 | 0.13 | 0.995 | Br 76% |
| 42 | 1.47 to 1.51 | 0.87 | 0.11 | 0.995 | Br 75% |
| 43 | 1.48 to 1.52 | 0.88 | 0.10 | 0.995 | Br 75% |
| 44 | 1.50 to 1.54 | 0.89 | 0.12 | 0.995 | Br 75% |
| 45 | 1.52 to 1.56 | 0.84 | 0.13 | 0.995 | Br 77% |
| 46 | 1.53 to 1.57 | 0.90 | 0.11 | 0.995 | Br 80% |
| 47 | 1.56 to 1.59 | 0.95 | 0.09 | 0.995 | Br 79% |
| 48 | 1.57 to 1.62 | 0.89 | 0.10 | 0.995 | Br 76% |
| 49 | 1.59 to 1.64 | 0.86 | 0.11 | 0.994 | Br 74% |
| 50 | 1.60 to 1.66 | 0.89 | 0.11 | 0.994 | Br 77% |
| 51 | 1.63 to 1.68 | 0.90 | 0.11 | 0.994 | Br 78% |
| 52 | 1.65 to 1.71 | 0.96 | 0.12 | 0.994 | Br 80% |
| 53 | 1.66 to 1.73 | 1.03 | 0.09 | 0.994 | Br 83% |
| 54 | 1.69 to 1.76 | 1.01 | 0.11 | 0.994 | Br 84% |
| 55 | 1.71 to 1.78 | 0.96 | 0.15 | 0.994 | Br 85% |
| 56 | 1.74 to 1.79 | 1.04 | 0.11 | 0.993 | Br 85% |
| 57 | 1.76 to 1.81 | 1.03 | 0.10 | 0.993 | Br 85% |
| 58 | 1.77 to 1.84 | 1.00 | 0.10 | 0.993 | Br 86% |
| 59 | 1.80 to 1.86 | 0.97 | 0.12 | 0.993 | Br 86% |
| 60 | 1.81 to 1.90 | 0.91 | 0.17 | 0.993 | Br 84% |
| 61 | 1.85 to 1.93 | 0.86 | 0.16 | 0.992 | Br 83% |
| 62 | 1.91 to 1.96 | 0.77 | 0.11 | 0.992 | Br 82% |
| 63 | 1.94 to 1.98 | 0.79 | 0.10 | 0.992 | Br 83% |
| 64 | 1.97 to 2.02 | 0.68 | 0.12 | 0.992 | Br 82% |
| 65 | 2.00 to 2.05 | 0.65 | 0.11 | 0.991 | Br 82% |
| 66 | 2.02 to 2.08 | 0.67 | 0.07 | 0.991 | Br 82% |
| 67 | 2.04 to 2.12 | 0.62 | 0.09 | 0.991 | Br 83% |
| 68 | 2.07 to 2.16 | 0.60 | 0.07 | 0.990 | Br 82% |
| 69 | 2.13 to 2.18 | 0.62 | 0.07 | 0.990 | Br 82% |
| 70 | 2.16 to 2.21 | 0.57 | 0.07 | 0.990 | Br 83% |
| 71 | 2.20 to 2.24 | 0.66 | 0.06 | 0.990 | Br 83% |
| 72 | 2.22 to 2.28 | 0.69 | 0.08 | 0.989 | Br 83% |
| 73 | 2.26 to 2.33 | 0.70 | 0.12 | 0.989 | Br 84% |
| 74 | 2.31 to 2.36 | 0.63 | 0.09 | 0.988 | Br 81% |
| 75 | 2.35 to 2.39 | 0.65 | 0.09 | 0.988 | Br 81% |
| 76 | 2.38 to 2.42 | 0.65 | 0.11 | 0.988 | Br 80% |
| 77 | 2.41 to 2.48 | 0.75 | 0.07 | 0.987 | Br 82% |
| 78 | 2.45 to 2.56 | 0.67 | 0.07 | 0.987 | Br 78% |
| 79 | 2.54 to 2.59 | 0.55 | 0.08 | 0.986 | Br 76% |
| 80 | 2.59 to 2.65 | 0.52 | 0.06 | 0.985 | Br 73% |
| 81 | 2.62 to 2.69 | 0.57 | 0.06 | 0.985 | Br 65% |
| 82 | 2.66 to 2.73 | 0.56 | 0.06 | 0.985 | Br 62% |
| 83 | 2.73 to 2.80 | 0.60 | 0.07 | 0.984 | Br 67% |
| 84 | 2.76 to 2.82 | 0.71 | 0.10 | 0.984 | Br 75% |
| 85 | 2.81 to 2.86 | 0.75 | 0.17 | 0.983 | Br 75% |
| 86 | 2.83 to 2.89 | 0.79 | 0.16 | 0.983 | Br 76% |
| 87 | 2.89 to 2.93 | 0.72 | 0.15 | 0.982 | Br 76% |
| 88 | 2.90 to 2.95 | 0.63 | 0.13 | 0.982 | Br 75% |
| 89 | 2.93 to 2.97 | 0.57 | 0.08 | 0.982 | Br 76% |
| 90 | 2.97 to 3.00 | 0.61 | 0.12 | 0.981 | Br 77% |
| 91 | 2.99 to 3.02 | 0.60 | 0.11 | 0.981 | Br 76% |
| 92 | 3.01 to 3.04 | 0.50 | 0.09 | 0.981 | Br 76% |
| 93 | 3.02 to 3.06 | 0.50 | 0.06 | 0.980 | Br 75% |
| 94 | 3.05 to 3.08 | 0.46 | 0.07 | 0.980 | Br 75% |
| 95 | 3.42 to 3.43 | 1.27 | 0.01 | 0.975 | Br 59% |
| 96 | 3.53 to 3.55 | 1.55 | 0.02 | 0.974 | Br 53% |
| 97 | 3.61 to 3.63 | 0.58 | 0.01 | 0.973 | Br 85% |
| 98 | 3.69 to 3.72 | 0.43 | 0.04 | 0.971 | Br 92% |
| 99 | 3.75 to 3.77 | 0.39 | 0.04 | 0.970 | Br 81% |
| 100 | 3.76 to 3.79 | 0.32 | 0.07 | 0.970 | Br 88% |
| 101 | 3.77 to 3.81 | 0.48 | 0.05 | 0.970 | Br 89% |
| 102 | 3.82 to 3.83 | 0.43 | 0.04 | 0.969 | Br 94% |
| 103 | 3.83 to 3.85 | 0.43 | 0.03 | 0.969 | Br 95% |
| 104 | 3.85 to 3.87 | 0.45 | 0.04 | 0.969 | Br 94% |
| 105 | 3.86 to 3.89 | 0.48 | 0.03 | 0.969 | Br 94% |
| 106 | 3.88 to 3.90 | 0.47 | 0.04 | 0.968 | Br 94% |
| 107 | 3.91 to 3.92 | 0.40 | 0.04 | 0.968 | Br 94% |
| 108 | 3.92 to 3.94 | 0.41 | 0.03 | 0.968 | Br 95% |
| 109 | 3.94 to 3.96 | 0.46 | 0.03 | 0.967 | Br 96% |
| 110 | 3.95 to 3.99 | 0.48 | 0.03 | 0.967 | Br 95% |
| 111 | 3.96 to 4.00 | 0.49 | 0.03 | 0.967 | Br 96% |
| 112 | 4.00 to 4.03 | 0.50 | 0.03 | 0.966 | Br 96% |
| 113 | 4.02 to 4.05 | 0.48 | 0.03 | 0.966 | Br 96% |
| 114 | 4.05 to 4.08 | 0.49 | 0.03 | 0.966 | Br 95% |
| 115 | 4.07 to 4.09 | 0.53 | 0.02 | 0.965 | Br 95% |
| 116 | 4.09 to 4.11 | 0.56 | 0.03 | 0.965 | Br 96% |
| 117 | 4.10 to 4.13 | 0.56 | 0.03 | 0.965 | Br 95% |
| 118 | 4.13 to 4.16 | 0.57 | 0.04 | 0.964 | Br 96% |
| 119 | 4.15 to 4.20 | 0.53 | 0.04 | 0.964 | Br 95% |
| 120 | 4.17 to 4.22 | 0.53 | 0.04 | 0.963 | Br 95% |
| 121 | 4.22 to 4.25 | 0.57 | 0.01 | 0.963 | Br 97% |
| 122 | 4.24 to 4.27 | 0.55 | 0.02 | 0.962 | Br 96% |
| 123 | 4.27 to 4.31 | 0.57 | 0.02 | 0.962 | Br 95% |
| 124 | 4.35 to 4.38 | 0.55 | 0.03 | 0.960 | Br 86% |
| 125 | 4.53 to 4.55 | 1.11 | 0.03 | 0.957 | K 54% |
| 126 | 4.63 to 4.64 | 0.60 | 0.01 | 0.955 | Br 77% |
| 127 | 4.68 to 4.70 | 0.69 | 0.03 | 0.954 | Br 79% |
| 128 | 4.70 to 4.72 | 0.67 | 0.12 | 0.954 | Br 75% |
| 129 | 4.72 to 4.74 | 0.51 | 0.10 | 0.954 | Br 85% |
| 130 | 4.74 to 4.76 | 0.53 | 0.08 | 0.953 | Br 85% |
| 131 | 4.75 to 4.77 | 0.45 | 0.06 | 0.953 | Br 90% |
| 132 | 4.77 to 4.79 | 0.57 | 0.08 | 0.953 | Br 83% |
| 133 | 4.78 to 4.80 | 0.47 | 0.06 | 0.952 | Br 89% |
| 134 | 4.79 to 4.81 | 0.51 | 0.07 | 0.952 | Br 86% |
| 135 | 4.80 to 4.82 | 0.51 | 0.08 | 0.952 | Br 86% |
| 136 | 4.81 to 4.83 | 0.66 | 0.12 | 0.952 | Br 76% |
| 137 | 4.83 to 4.85 | 0.69 | 0.11 | 0.951 | Br 76% |
| 138 | 4.87 to 4.88 | 0.43 | 0.01 | 0.951 | Br 90% |
| 139 | 4.91 to 4.93 | 0.84 | 0.03 | 0.950 | Br 55% |
| 140 | 4.97 to 4.99 | 0.61 | 0.04 | 0.949 | Br 70% |
| 141 | 5.02 to 5.05 | 0.55 | 0.01 | 0.948 | Br 59% |
| 142 | 5.06 to 5.08 | 0.54 | 0.01 | 0.947 | Br 54% |
| 143 | 5.13 to 5.15 | 0.54 | 0.01 | 0.945 | Br 57% |
| 144 | 5.29 to 5.34 | 0.31 | 0.03 | 0.942 | Y 50% |
| 145 | 5.32 to 5.41 | 0.41 | 0.02 | 0.941 | Y 51% |
| 146 | 5.40 to 5.45 | 0.38 | 0.03 | 0.940 | Y 53% |
| 147 | 5.42 to 5.52 | 0.40 | 0.04 | 0.939 | Y 53% |
| 148 | 5.48 to 5.55 | 0.41 | 0.05 | 0.938 | Y 53% |
| 149 | 5.55 to 5.62 | 0.46 | 0.05 | 0.936 | Y 54% |
| 150 | 5.59 to 5.67 | 0.45 | 0.04 | 0.935 | Y 54% |
| 151 | 5.63 to 5.74 | 0.45 | 0.03 | 0.934 | Y 54% |
| 152 | 5.69 to 5.78 | 0.48 | 0.04 | 0.933 | Y 54% |
| 153 | 5.74 to 5.84 | 0.45 | 0.03 | 0.931 | Y 55% |
| 154 | 5.80 to 5.93 | 0.42 | 0.04 | 0.930 | Y 55% |
| 155 | 5.86 to 5.98 | 0.36 | 0.05 | 0.928 | Y 53% |
| 156 | 5.99 to 6.07 | 0.31 | 0.03 | 0.926 | Br 65% |
| 157 | 6.03 to 6.13 | 0.37 | 0.03 | 0.925 | Y 50% |
| 158 | 6.09 to 6.21 | 0.33 | 0.05 | 0.923 | Y 56% |
| 159 | 6.17 to 6.27 | 0.35 | 0.04 | 0.921 | Y 50% |
| 160 | 6.22 to 6.31 | 0.36 | 0.04 | 0.920 | Br 53% |
| 161 | 6.27 to 6.35 | 0.35 | 0.02 | 0.919 | Br 58% |
| 162 | 6.30 to 6.40 | 0.36 | 0.03 | 0.918 | Y 52% |
| 163 | 6.34 to 6.45 | 0.37 | 0.02 | 0.917 | Y 58% |
| 164 | 6.39 to 6.49 | 0.37 | 0.02 | 0.916 | Y 62% |
| 165 | 6.44 to 6.57 | 0.37 | 0.02 | 0.915 | Y 65% |
| 166 | 6.47 to 6.59 | 0.37 | 0.02 | 0.914 | Y 66% |
| 167 | 6.52 to 6.63 | 0.37 | 0.02 | 0.913 | Y 66% |
| 168 | 6.54 to 6.68 | 0.36 | 0.02 | 0.912 | Y 67% |
| 169 | 6.60 to 6.73 | 0.36 | 0.02 | 0.911 | Y 67% |
| 170 | 6.66 to 6.76 | 0.36 | 0.02 | 0.909 | Y 67% |
| 171 | 6.70 to 6.79 | 0.36 | 0.02 | 0.908 | Y 67% |
| 172 | 6.75 to 6.87 | 0.38 | 0.03 | 0.906 | Y 67% |
| 173 | 6.82 to 6.91 | 0.38 | 0.03 | 0.905 | Y 68% |
| 174 | 6.87 to 7.01 | 0.36 | 0.03 | 0.903 | Y 67% |
| 175 | 6.92 to 7.07 | 0.37 | 0.02 | 0.902 | Y 67% |
| 176 | 6.94 to 7.19 | 0.35 | 0.02 | 0.900 | Y 66% |
| 177 | 6.98 to 7.25 | 0.37 | 0.03 | 0.898 | Y 64% |
| 178 | 7.13 to 7.49 | 0.46 | 0.05 | 0.893 | Y 62% |
| 179 | 7.53 to 7.60 | 0.36 | 0.01 | 0.886 | Br 56% |
| 180 | 7.69 to 7.73 | 0.27 | 0.01 | 0.883 | Br 58% |

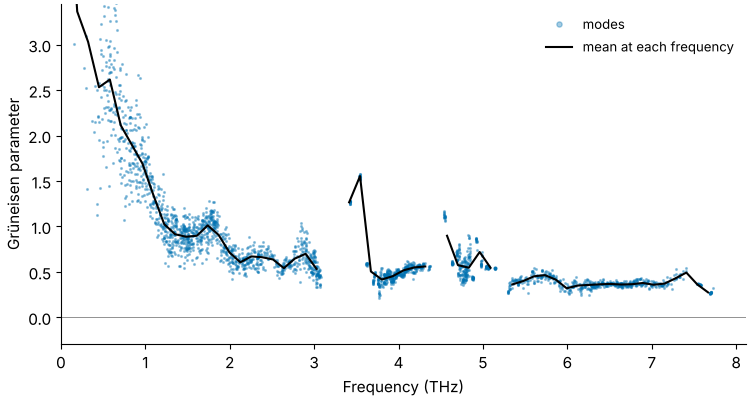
The volume Grüneisen parameters of 2,500 modes of F3-1 picked at random from the mesh, of which 16 lie outside the plot. A positive one softens as the crystal swells. Modes with a negative one hold 0.0% of the heat capacity at 300 K.

#### Expansion to first order

Warming at a fixed cell builds up a thermal pressure, positive in compression, whose slope with temperature is Σ c·γᵢ/V over the modes, where c is a mode's heat capacity. Letting the cell yield turns that into α = S·Σ c·γ/V. At 300 K, Cv = 2.9064 k per atom and V = 33.455 Å³ per atom, so Cv/V = 1.1994 MPa/K.

| Direction | γ, weighted by heat capacity | Thermal pressure's slope (MPa/K) | α (10⁻⁶/K) |
| --- | --- | --- | --- |
| xx | 0.823 | 0.987 | 27.03 |
| yy | 0.810 | 0.971 | 25.57 |
| zz | 0.878 | 1.053 | 32.19 |
| yz | 0.119 | 0.143 | −9.43 |
| xz | 0.018 | 0.021 | 15.45 |
| xy | 0.056 | 0.067 | −6.77 |

The first three add up to a volume coefficient of 84.8×10⁻⁶/K, and the shears are engineering strains. The tensor's principal values are 21.5, 23.2, 40.1×10⁻⁶/K. Zero-point motion alone swells the static cell by 0.46% in volume. The heat capacity at constant pressure adds T·V·α·C·α, which is 0.0610 k per atom at 300 K.

| T (K) | γ = αBV/Cv | α along a (10⁻⁶/K) | along b | along c | α volume | Volume over the static one (%) | Cp (J/(K mol of atoms)) |
| --- | --- | --- | --- | --- | --- | --- | --- |
| 30 | 1.302 | 14.02 | 13.62 | 17.65 | 46.41 | 0.532 | 7.999 |
| 40 | 1.154 | 16.73 | 15.62 | 20.69 | 54.41 | 0.583 | 10.592 |
| 50 | 1.057 | 18.79 | 17.16 | 22.98 | 60.41 | 0.640 | 12.844 |
| 75 | 0.926 | 22.15 | 19.81 | 26.75 | 70.23 | 0.805 | 17.075 |
| 100 | 0.867 | 23.99 | 21.37 | 28.87 | 75.71 | 0.988 | 19.702 |
| 125 | 0.836 | 25.07 | 22.30 | 30.11 | 78.92 | 1.181 | 21.331 |
| 150 | 0.818 | 25.74 | 22.88 | 30.89 | 80.90 | 1.381 | 22.382 |
| 200 | 0.800 | 26.47 | 23.53 | 31.74 | 83.08 | 1.792 | 23.598 |
| 250 | 0.791 | 26.84 | 23.86 | 32.16 | 84.18 | 2.210 | 24.258 |
| 300 | 0.786 | 27.05 | 24.04 | 32.40 | 84.79 | 2.633 | 24.672 |
| 350 | 0.783 | 27.18 | 24.15 | 32.55 | 85.17 | 3.058 | 24.963 |
| 400 | 0.781 | 27.26 | 24.23 | 32.65 | 85.42 | 3.484 | 25.184 |
| 450 | 0.780 | 27.32 | 24.28 | 32.72 | 85.60 | 3.912 | 25.365 |
| 500 | 0.779 | 27.36 | 24.32 | 32.77 | 85.72 | 4.340 | 25.519 |
| 600 | 0.778 | 27.42 | 24.37 | 32.83 | 85.89 | 5.198 | 25.783 |

Under 30 K the mesh is too coarse for the few modes that count. By 700 K the strain from warming has passed 1.7% in the mean or 3% in one direction, and a theory of first order gives no value.

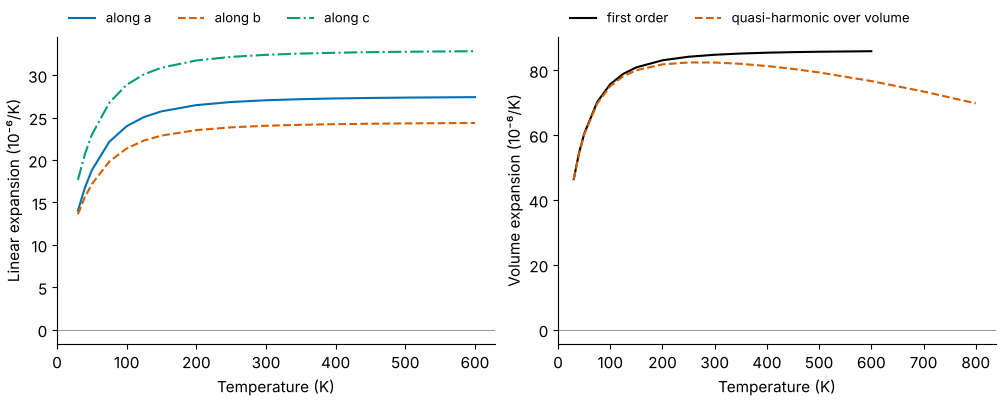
The coefficients of thermal expansion of F3-1, along the conventional cell's axes to first order (left) and of its volume (right). The first-order curves end before the strain from warming passes 1.7% in the mean or 3% in one direction. The quasi-harmonic curve ends where its least free energy leaves the volumes in the fit, or at 1,000 K.

#### The quasi-harmonic approximation over volume

At each of these volumes the cell's shape and the atoms were relaxed in the static potential, and the phonons were calculated again. Energies are in meV per atom, the static one being measured from the static minimum.

| Change (%) | Volume (Å³/atom) | Static energy | Static pressure (GPa) | Lowest mode (THz) | Mean (THz) | Phonons' free energy at 0 K | 300 K | 600 K | 900 K | In the fit |
| --- | --- | --- | --- | --- | --- | --- | --- | --- | --- | --- |
| −3.5 | 32.284 | 1.61 | 0.468 | 0.04 | 3.409 | 21.15 | −62.69 | −234.81 | −447.09 | yes |
| −2.0 | 32.785 | 0.50 | 0.247 | 0.02 | 3.379 | 20.96 | −63.71 | −236.82 | −450.10 | yes |
| −1.0 | 33.120 | 0.12 | 0.117 | 0.04i | 3.360 | 20.84 | −64.37 | −238.12 | −452.04 | yes |
| 0.0 | 33.455 | 0.00 | 0.000 | 0.05i | 3.342 | 20.73 | −64.98 | −239.33 | −453.85 | yes |
| 1.0 | 33.789 | 0.11 | −0.105 | 0.06i | 3.325 | 20.63 | −65.56 | −240.48 | −455.56 | yes |
| 2.0 | 34.124 | 0.43 | −0.199 | 0.07i | 3.310 | 20.54 | −66.10 | −241.53 | −457.12 | yes |
| 3.5 | 34.625 | 1.25 | −0.321 | 0.08i | 3.289 | 20.40 | −66.94 | −243.17 | −459.58 | yes |
| 5.0 | 35.127 | 2.42 | −0.421 | 0.12i | 3.271 | 20.29 | −67.63 | −244.55 | −461.63 | yes |
| 7.0 | 35.796 | 4.41 | −0.526 | 0.20i | 3.250 | 20.16 | −68.50 | −246.23 | −464.13 | yes |
| 9.5 | 36.633 | 7.41 | −0.616 | 0.25i | 3.229 | 20.03 | −69.41 | −248.03 | −466.81 | no |

Modes that are imaginary or under 0.1 THz are left out of the sums, and take their entropy with them. So the fit uses the longest run of volumes round the static one in which a real lowest mode keeps a third of its frequency, the share that is left out changes by under 0.05%, the cell relaxed, and the results lie on smooth curves.

The static energy is fitted by a third-order Birch–Murnaghan curve, which gives the calculated pressures within 0.01 GPa, and the phonons' free energy by a parabola, which misses it at 300 K by at most 0.028 meV per atom. Their sum F is least at the equilibrium volume. There B = V·∂²F/∂V², α = (∂s/∂V)/B with s the entropy, and Cp = Cv + T·V·B·α².

| T (K) | Volume (Å³/atom) | B (GPa) | α volume (10⁻⁶/K) | The same to first order | Cp (J/(K mol of atoms)) |
| --- | --- | --- | --- | --- | --- |
| 0 | 33.6062 | 10.9 | 0.0 | 0.0 | 0.000 |
| 50 | 33.6668 | 10.8 | 60.1 | 60.4 | 12.876 |
| 75 | 33.7221 | 10.7 | 69.8 | 70.2 | 17.104 |
| 100 | 33.7836 | 10.6 | 75.1 | 75.7 | 19.723 |
| 125 | 33.8485 | 10.5 | 78.2 | 78.9 | 21.341 |
| 150 | 33.9153 | 10.4 | 80.0 | 80.9 | 22.381 |
| 200 | 34.0532 | 10.2 | 81.8 | 83.1 | 23.573 |
| 250 | 34.1937 | 10.0 | 82.4 | 84.2 | 24.207 |
| 300 | 34.3351 | 9.8 | 82.4 | 84.8 | 24.591 |
| 350 | 34.4764 | 9.7 | 82.0 | 85.2 | 24.847 |
| 400 | 34.6170 | 9.5 | 81.3 | 85.4 | 25.030 |
| 450 | 34.7575 | 9.4 | 80.4 | 85.6 | 25.167 |
| 500 | 34.8971 | 9.3 | 79.3 | 85.7 | 25.274 |
| 600 | 35.1702 | 9.1 | 76.7 | 85.9 | 25.424 |
| 700 | 35.4354 | 9.0 | 73.5 | none | 25.520 |
| 800 | 35.6901 | 9.0 | 69.8 | none | 25.577 |

By 900 K the least free energy has left the volumes in the fit, and no value is given.

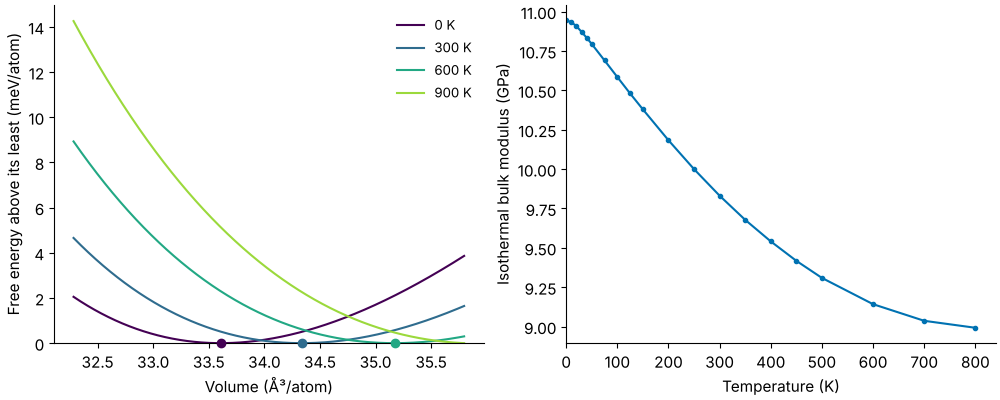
The fitted quasi-harmonic free energy of F3-1 against volume, each curve measured from its own lowest value, with a dot on each minimum that lies inside the range (left). The bulk modulus is the curvature at the minimum (right).

#### Error bars

The first-order calculation was repeated with a supercell of 540 atoms, a mesh of 6×6×4 and strains of ±1.0%. Its lowest mode is 0.35i THz. At 300 K the two runs give the following.

| Run | α along a (10⁻⁶/K) | along b | along c | α volume | γ = αBV/Cv | Static B (GPa) | Cp (J/(K mol of atoms)) | Entropy (J/(K mol of atoms)) |
| --- | --- | --- | --- | --- | --- | --- | --- | --- |
| Main | 27.05 | 24.04 | 32.40 | 84.79 | 0.79 | 11.12 | 24.67 | 46.64 |
| Repeated | 26.13 | 25.96 | 30.58 | 84.45 | 0.78 | 11.13 | 24.63 | 46.52 |

The fit over volume was repeated without an outer volume.

| Fit | B (GPa) | α volume (10⁻⁶/K) |
| --- | --- | --- |
| All volumes | 9.83 | 82.39 |
| Without the smallest | 9.83 | 82.43 |
| Without the largest | 9.85 | 82.52 |

| Value | Source | Arithmetic | Change |
| --- | --- | --- | --- |
| Volume expansion, first order (10⁻⁶/K) | supercell, mesh and strain | 84.45 − 84.79 | −0.34 |
| Volume expansion, first order (10⁻⁶/K) | the two theories | 82.39 − 84.79 | −2.40 |
| Volume expansion, quasi-harmonic over volume (10⁻⁶/K) | the two theories | 84.79 − 82.39 | 2.40 |
| Volume expansion, quasi-harmonic over volume (10⁻⁶/K) | the fit's range | 82.52 − 82.39 | 0.13 |
| Grüneisen parameter, αBV/Cv | supercell, mesh and strain | 0.78 − 0.79 | −0.01 |
| Grüneisen parameter, αBV/Cv | the two theories | −2.40 × 0.0093, which is BV/Cv in 10⁶ K | −0.02 |
| Cp (J/(K mol of atoms)) | supercell, mesh and strain | 24.63 − 24.67 | −0.04 |
| Cp (J/(K mol of atoms)) | the expansion's bar | 2 × 2.42/84.79 × 0.51, which is Cp − Cv | 0.03 |
| Vibrational entropy (J/(K mol of atoms)) | supercell, mesh and strain | 46.52 − 46.64 | −0.12 |
| Static bulk modulus (GPa) | supercell, mesh and strain | 11.13 − 11.12 | 0.01 |
| Bulk modulus, quasi-harmonic over volume (GPa) | the fit's range | 9.85 − 9.83 | 0.02 |

A value's bar is the root of the sum of the squares of its changes, and at least one in the last place that is printed.

### The polymorph's values

| At 300 K | Value | Error bar | The bar covers |
| --- | --- | --- | --- |
| Volume expansion, first order (10⁻⁶/K) | 84.8 | ±2.4 | supercell, mesh and strain; the two theories |
| Volume expansion, quasi-harmonic over volume (10⁻⁶/K) | 82.4 | ±2.4 | the two theories; the fit's range |
| Grüneisen parameter, αBV/Cv | 0.79 | ±0.02 | supercell, mesh and strain; the two theories |
| Cp (J/(K mol of atoms)) | 24.67 | ±0.05 | supercell, mesh and strain; the expansion's bar |
| Vibrational entropy (J/(K mol of atoms)) | 46.64 | ±0.12 | supercell, mesh and strain |
| Static bulk modulus (GPa) | 11.1 | ±0.1 | supercell, mesh and strain |
| Bulk modulus, quasi-harmonic over volume (GPa) | 9.8 | ±0.1 | the fit's range |
| Cp (J/(g K)) | 0.290 | ±0.001 | supercell, mesh and strain; the expansion's bar |
| Debye temperature of the hot limit, from the mean square frequency (K) | 241 | not calculated | nothing |

The linear expansion of F3-1 at 300 K, to first order and in 10⁻⁶/K, is:

| Run | Along a | Along b | Along c | Least principal value | Middle | Greatest |
| --- | --- | --- | --- | --- | --- | --- |
| Main | 27.0 | 24.0 | 32.4 | 21.5 | 23.2 | 40.1 |
| Repeated with other settings | 26.1 | 26.0 | 30.6 | 22.6 | 24.3 | 37.6 |

As a test, six supercells were drawn from the harmonic phonons' own distribution of displacements, with zero-point motion. This is the rms force that the harmonic constants miss in them, as a share of the whole, at the first of 100, 300 and 600 K where it passes 40%. The test's supercell is smaller than the phonons', and has harmonic constants of its own. A large share need not shift an element's mean frequency much.

| T (K) | All atoms of F3-1 | K | Br | Y | Ag | Au |
| --- | --- | --- | --- | --- | --- | --- |
| 300 | 34% | 43% | 34% | 27% | 61% | 43% |
| 600 | 47% | 66% | 43% | 39% | 66% | 82% |

No bar covers anharmonicity beyond the quasi-harmonic level or the functional's error. With the force constants interpolated between the supercell's own wave vectors, F3-1 has imaginary modes down to 0.06i THz, which are left out of any sum that meets them. At q = (−1/11, 1/11, −1/11) in the conventional cell's reciprocal axes, interpolation gives 0.06i THz, and a supercell that holds that wave vector gives 0.11 THz. So that mode is an artefact of the interpolation. In F3-1 47% of the rms force at 600 K isn't harmonic, so its values at that temperature and above are rough. For Ag in F3-1 61% of the rms force isn't harmonic at 300 K, so that element's motion is rough from there. No separate long-range electric term is added to the phonons, so the splitting of longitudinal from transverse optical modes is missing at Γ and rough near it. Values above room temperature assume that the phase survives.

## Thermal conductivity of the lattice of polymorph F3-1

The phonons here are calculated in the learned interatomic potential that was used for the structure search.

Phonons carry heat in two ways. Each mode travels as a particle until it is scattered, which gives κ = Σ c·v·v·τ/V from its heat capacity c, group velocity v and lifetime τ. Where branches lie closer together than their widths, heat also passes between them like a wave. That second part, the coherence, comes from the terms of the Green–Kubo formula that join two different branches at one wave vector, each weighted by a Lorentzian of their difference in frequency with the sum of their widths. It is negligible in simple crystals, but its share grows with temperature, and it can dominate in large or soft cells. Both need the modes' widths, and so the cubic part of the energy.

### Polymorph F3-1

The structure (60 atoms in the primitive cell) is at rest in the potential, and its harmonic constants come from a supercell of 1200 atoms.

#### How anharmonic it is

Six supercells were drawn at each temperature from the harmonic phonons' own distribution of displacements, with zero-point motion and without modes under 0.3 THz. The measure is the rms of the force that the harmonic constants miss, over the rms of the whole force. The test's supercell is smaller than the phonons', and has harmonic constants of its own. Perturbation theory is taken here to be rough where that passes 0.4.

| T (K) | All atoms | K | Br | Y | Ag | Au |
| --- | --- | --- | --- | --- | --- | --- |
| 100 | 0.197 | 0.289 | 0.204 | 0.173 | 0.285 | 0.234 |
| 300 | 0.336 | 0.431 | 0.339 | 0.269 | 0.614 | 0.427 |
| 600 | 0.474 | 0.658 | 0.431 | 0.390 | 0.664 | 0.818 |

#### Third-order force constants

Each atom of the primitive cell was moved by ±0.03 Å along each axis, together with each atom within 6.58 Å of it, in a supercell of 120 atoms. That took 75,312 supercells. From the force F on a third atom, Φ = −[F(+,+) − F(+,−) − F(−,+) + F(−,−)]/(4h²), where h is the step. The constants were kept for the 35,484 ordered sets of three atoms, the first in the primitive cell, that all lie within that range of one another. They should not depend on the order of the three, and averaging over the orders changed them by 0.66%. They should also sum to zero over any one atom, since moving the whole crystal costs nothing. The cut-off breaks that rule slightly, and restoring it changed them by 0.94%.

#### Widths

A mode decays into two others, or merges with one, at a rate given by the golden rule, and its width is that rate over 2π. The sum runs over a mesh of 60 wave vectors, of which 31 are distinct, with tetrahedra for the conservation of energy. Natural isotopes add a width that doesn't depend on temperature. Widths here are full widths in THz, and a lifetime is τ = 1/(2π × width). These are the optical modes at Γ. The rule fails for a mode that is wider than its frequency, and overstates the isotopes' width in a flat branch. No separate long-range electric term is added to the phonons, so the splitting of longitudinal from transverse optical modes is missing at Γ and rough near it.

| Mode | THz | Width at 100 K | 300 K | 600 K | From isotopes | Lifetime at 300 K (ps) |
| --- | --- | --- | --- | --- | --- | --- |
| 4 | 0.46 | 0.0140 | 0.0433 | 0.0868 | 0.0000 | 3.68 |
| 5 | 0.52 | 0.0239 | 0.0745 | 0.1496 | 0.0000 | 2.14 |
| 6 | 0.54 | 0.0180 | 0.0553 | 0.1108 | 0.0000 | 2.88 |
| 7 | 0.58 | 0.0139 | 0.0427 | 0.0857 | 0.0000 | 3.72 |
| 8 | 0.60 | 0.0286 | 0.0884 | 0.1774 | 0.0000 | 1.80 |
| 9 | 0.66 | 0.0116 | 0.0364 | 0.0732 | 0.0000 | 4.36 |
| 10 | 0.70 | 0.0253 | 0.0791 | 0.1590 | 0.0000 | 2.01 |
| 11 | 0.71 | 0.0084 | 0.0265 | 0.0532 | 0.0000 | 6.01 |
| 12 | 0.74 | 0.0143 | 0.0450 | 0.0905 | 0.0001 | 3.53 |
| 13 | 0.76 | 0.0125 | 0.0386 | 0.0775 | 0.0000 | 4.12 |
| 14 | 0.79 | 0.0125 | 0.0399 | 0.0803 | 0.0001 | 3.98 |
| 15 | 0.81 | 0.0209 | 0.0647 | 0.1299 | 0.0001 | 2.46 |
| 16 | 0.86 | 0.0174 | 0.0541 | 0.1085 | 0.0000 | 2.94 |
| 17 | 0.90 | 0.0322 | 0.1004 | 0.2016 | 0.0000 | 1.58 |
| 18 | 0.96 | 0.0230 | 0.0708 | 0.1420 | 0.0001 | 2.25 |
| 19 | 0.97 | 0.0157 | 0.0490 | 0.0983 | 0.0001 | 3.25 |
| 20 | 1.00 | 0.0194 | 0.0620 | 0.1249 | 0.0001 | 2.56 |
| 21 | 1.03 | 0.0313 | 0.0963 | 0.1931 | 0.0001 | 1.65 |
| 22 | 1.06 | 0.0192 | 0.0592 | 0.1188 | 0.0001 | 2.68 |
| 23 | 1.10 | 0.0214 | 0.0663 | 0.1330 | 0.0001 | 2.40 |
| 24 | 1.12 | 0.0173 | 0.0543 | 0.1092 | 0.0001 | 2.92 |
| 25 | 1.13 | 0.0197 | 0.0611 | 0.1226 | 0.0001 | 2.60 |
| 26 | 1.16 | 0.0252 | 0.0783 | 0.1573 | 0.0001 | 2.03 |
| 27 | 1.17 | 0.0179 | 0.0572 | 0.1152 | 0.0001 | 2.78 |
| 28 | 1.22 | 0.0167 | 0.0522 | 0.1049 | 0.0001 | 3.04 |
| 29 | 1.26 | 0.0324 | 0.0998 | 0.2002 | 0.0001 | 1.59 |
| 30 | 1.27 | 0.0176 | 0.0552 | 0.1108 | 0.0001 | 2.88 |
| 31 | 1.29 | 0.0201 | 0.0633 | 0.1273 | 0.0001 | 2.51 |
| 32 | 1.32 | 0.0210 | 0.0650 | 0.1306 | 0.0005 | 2.43 |
| 33 | 1.32 | 0.0206 | 0.0645 | 0.1295 | 0.0002 | 2.46 |
| 34 | 1.36 | 0.0305 | 0.0968 | 0.1948 | 0.0002 | 1.64 |
| 35 | 1.37 | 0.0193 | 0.0607 | 0.1220 | 0.0002 | 2.61 |
| 36 | 1.40 | 0.0171 | 0.0534 | 0.1072 | 0.0003 | 2.96 |
| 37 | 1.40 | 0.0174 | 0.0549 | 0.1105 | 0.0003 | 2.88 |
| 38 | 1.44 | 0.0192 | 0.0596 | 0.1197 | 0.0003 | 2.65 |
| 39 | 1.44 | 0.0242 | 0.0760 | 0.1527 | 0.0004 | 2.09 |
| 40 | 1.46 | 0.0247 | 0.0768 | 0.1542 | 0.0003 | 2.06 |
| 41 | 1.47 | 0.0328 | 0.1008 | 0.2022 | 0.0005 | 1.57 |
| 42 | 1.49 | 0.0222 | 0.0697 | 0.1400 | 0.0003 | 2.28 |
| 43 | 1.51 | 0.0191 | 0.0602 | 0.1211 | 0.0002 | 2.63 |
| 44 | 1.53 | 0.0187 | 0.0589 | 0.1185 | 0.0002 | 2.69 |
| 45 | 1.55 | 0.0240 | 0.0748 | 0.1503 | 0.0003 | 2.12 |
| 46 | 1.57 | 0.0212 | 0.0662 | 0.1329 | 0.0003 | 2.39 |
| 47 | 1.58 | 0.0206 | 0.0638 | 0.1280 | 0.0006 | 2.47 |
| 48 | 1.59 | 0.0193 | 0.0603 | 0.1211 | 0.0003 | 2.62 |
| 49 | 1.60 | 0.0178 | 0.0557 | 0.1120 | 0.0004 | 2.84 |
| 50 | 1.61 | 0.0315 | 0.0967 | 0.1939 | 0.0004 | 1.64 |
| 51 | 1.64 | 0.0252 | 0.0789 | 0.1586 | 0.0003 | 2.01 |
| 52 | 1.64 | 0.0198 | 0.0624 | 0.1255 | 0.0005 | 2.53 |
| 53 | 1.66 | 0.0171 | 0.0539 | 0.1084 | 0.0005 | 2.93 |
| 54 | 1.70 | 0.0225 | 0.0702 | 0.1409 | 0.0006 | 2.25 |
| 55 | 1.73 | 0.0252 | 0.0785 | 0.1577 | 0.0007 | 2.01 |
| 56 | 1.75 | 0.0228 | 0.0721 | 0.1450 | 0.0006 | 2.19 |
| 57 | 1.76 | 0.0331 | 0.1038 | 0.2086 | 0.0005 | 1.53 |
| 58 | 1.79 | 0.0385 | 0.1188 | 0.2384 | 0.0011 | 1.33 |
| 59 | 1.81 | 0.0215 | 0.0669 | 0.1344 | 0.0008 | 2.35 |
| 60 | 1.81 | 0.0398 | 0.1230 | 0.2468 | 0.0007 | 1.29 |
| 61 | 1.85 | 0.0551 | 0.1702 | 0.3414 | 0.0004 | 0.933 |
| 62 | 1.95 | 0.0329 | 0.1011 | 0.2027 | 0.0005 | 1.57 |
| 63 | 1.98 | 0.0452 | 0.1387 | 0.2780 | 0.0000 | 1.15 |
| 64 | 1.99 | 0.0433 | 0.1344 | 0.2697 | 0.0010 | 1.18 |
| 65 | 2.05 | 0.0412 | 0.1276 | 0.2561 | 0.0003 | 1.24 |
| 66 | 2.07 | 0.0391 | 0.1226 | 0.2463 | 0.0004 | 1.29 |
| 67 | 2.10 | 0.0354 | 0.1108 | 0.2227 | 0.0005 | 1.43 |
| 68 | 2.12 | 0.0414 | 0.1279 | 0.2567 | 0.0004 | 1.24 |
| 69 | 2.17 | 0.0254 | 0.0788 | 0.1583 | 0.0005 | 2.01 |
| 70 | 2.19 | 0.0330 | 0.1032 | 0.2074 | 0.0011 | 1.53 |
| 71 | 2.20 | 0.0300 | 0.0935 | 0.1878 | 0.0005 | 1.69 |
| 72 | 2.23 | 0.0425 | 0.1314 | 0.2637 | 0.0002 | 1.21 |
| 73 | 2.30 | 0.0425 | 0.1328 | 0.2668 | 0.0007 | 1.19 |
| 74 | 2.34 | 0.0430 | 0.1343 | 0.2697 | 0.0005 | 1.18 |
| 75 | 2.37 | 0.0479 | 0.1493 | 0.2999 | 0.0011 | 1.06 |
| 76 | 2.41 | 0.0418 | 0.1296 | 0.2601 | 0.0007 | 1.22 |
| 77 | 2.43 | 0.0332 | 0.1042 | 0.2095 | 0.0006 | 1.52 |
| 78 | 2.52 | 0.0312 | 0.0971 | 0.1950 | 0.0002 | 1.64 |
| 79 | 2.57 | 0.0390 | 0.1206 | 0.2421 | 0.0003 | 1.32 |
| 80 | 2.64 | 0.0416 | 0.1284 | 0.2577 | 0.0006 | 1.23 |
| 81 | 2.66 | 0.0365 | 0.1137 | 0.2284 | 0.0006 | 1.39 |
| 82 | 2.72 | 0.0526 | 0.1625 | 0.3261 | 0.0001 | 0.978 |
| 83 | 2.74 | 0.0560 | 0.1732 | 0.3476 | 0.0007 | 0.915 |
| 84 | 2.77 | 0.0549 | 0.1700 | 0.3412 | 0.0009 | 0.931 |
| 85 | 2.82 | 0.0453 | 0.1417 | 0.2848 | 0.0002 | 1.12 |
| 86 | 2.87 | 0.1098 | 0.3351 | 0.6715 | 0.0040 | 0.469 |
| 87 | 2.91 | 0.0580 | 0.1775 | 0.3558 | 0.0039 | 0.877 |
| 88 | 2.93 | 0.1223 | 0.3801 | 0.7630 | 0.0038 | 0.415 |
| 89 | 2.97 | 0.0442 | 0.1358 | 0.2724 | 0.0000 | 1.17 |
| 90 | 2.98 | 0.1485 | 0.4568 | 0.9160 | 0.0051 | 0.345 |
| 91 | 3.01 | 0.0281 | 0.0868 | 0.1743 | 0.0021 | 1.79 |
| 92 | 3.03 | 0.0303 | 0.0941 | 0.1889 | 0.0013 | 1.67 |
| 93 | 3.05 | 0.0388 | 0.1199 | 0.2405 | 0.0006 | 1.32 |
| 94 | 3.06 | 0.0300 | 0.0929 | 0.1865 | 0.0052 | 1.62 |
| 95 | 3.42 | 0.2616 | 0.7935 | 1.5891 | 0.0000 | 0.201 |
| 96 | 3.53 | 0.1359 | 0.4083 | 0.8171 | 0.0000 | 0.390 |
| 97 | 3.61 | 0.1077 | 0.3277 | 0.6565 | 0.0000 | 0.486 |
| 98 | 3.69 | 0.1016 | 0.2992 | 0.5974 | 0.0044 | 0.524 |
| 99 | 3.76 | 0.1177 | 0.3445 | 0.6874 | 0.0056 | 0.455 |
| 100 | 3.76 | 0.0371 | 0.1126 | 0.2257 | 0.0029 | 1.38 |
| 101 | 3.80 | 0.1142 | 0.3336 | 0.6657 | 0.0123 | 0.460 |
| 102 | 3.83 | 0.0445 | 0.1344 | 0.2691 | 0.0000 | 1.18 |
| 103 | 3.84 | 0.0404 | 0.1214 | 0.2429 | 0.0059 | 1.25 |
| 104 | 3.85 | 0.0473 | 0.1413 | 0.2827 | 0.0019 | 1.11 |
| 105 | 3.87 | 0.0401 | 0.1207 | 0.2416 | 0.0078 | 1.24 |
| 106 | 3.90 | 0.0374 | 0.1116 | 0.2233 | 0.0000 | 1.43 |
| 107 | 3.92 | 0.0399 | 0.1206 | 0.2415 | 0.0057 | 1.26 |
| 108 | 3.93 | 0.0371 | 0.1117 | 0.2237 | 0.0129 | 1.28 |
| 109 | 3.94 | 0.0376 | 0.1129 | 0.2259 | 0.0000 | 1.41 |
| 110 | 3.95 | 0.0510 | 0.1525 | 0.3050 | 0.0087 | 0.987 |
| 111 | 3.96 | 0.0304 | 0.0949 | 0.1908 | 0.0003 | 1.67 |
| 112 | 4.00 | 0.0299 | 0.0926 | 0.1860 | 0.0049 | 1.63 |
| 113 | 4.05 | 0.0596 | 0.1769 | 0.3536 | 0.0002 | 0.899 |
| 114 | 4.05 | 0.0555 | 0.1673 | 0.3349 | 0.0046 | 0.926 |
| 115 | 4.08 | 0.0460 | 0.1390 | 0.2784 | 0.0068 | 1.09 |
| 116 | 4.10 | 0.0585 | 0.1750 | 0.3500 | 0.0061 | 0.879 |
| 117 | 4.12 | 0.0376 | 0.1145 | 0.2294 | 0.0043 | 1.34 |
| 118 | 4.14 | 0.0390 | 0.1183 | 0.2369 | 0.0061 | 1.28 |
| 119 | 4.15 | 0.0585 | 0.1749 | 0.3499 | 0.0036 | 0.891 |
| 120 | 4.17 | 0.0421 | 0.1269 | 0.2541 | 0.0069 | 1.19 |
| 121 | 4.23 | 0.0423 | 0.1276 | 0.2555 | 0.0015 | 1.23 |
| 122 | 4.25 | 0.0440 | 0.1342 | 0.2690 | 0.0128 | 1.08 |
| 123 | 4.30 | 0.0353 | 0.1067 | 0.2137 | 0.0071 | 1.40 |
| 124 | 4.38 | 0.0927 | 0.2702 | 0.5391 | 0.0057 | 0.577 |
| 125 | 4.53 | 0.0710 | 0.2051 | 0.4087 | 0.0036 | 0.763 |
| 126 | 4.63 | 0.0397 | 0.1153 | 0.2299 | 0.0524 | 0.949 |
| 127 | 4.68 | 0.0431 | 0.1244 | 0.2480 | 0.0000 | 1.28 |
| 128 | 4.72 | 0.0383 | 0.1119 | 0.2233 | 0.0647 | 0.901 |
| 129 | 4.74 | 0.0269 | 0.0789 | 0.1575 | 0.0100 | 1.79 |
| 130 | 4.75 | 0.0287 | 0.0861 | 0.1722 | 0.0174 | 1.54 |
| 131 | 4.75 | 0.0379 | 0.1085 | 0.2161 | 0.0027 | 1.43 |
| 132 | 4.79 | 0.0367 | 0.1060 | 0.2112 | 0.0080 | 1.40 |
| 133 | 4.79 | 0.0387 | 0.1119 | 0.2231 | 0.0254 | 1.16 |
| 134 | 4.80 | 0.0395 | 0.1142 | 0.2277 | 0.0260 | 1.13 |
| 135 | 4.81 | 0.0257 | 0.0754 | 0.1506 | 0.0145 | 1.77 |
| 136 | 4.83 | 0.0307 | 0.0894 | 0.1784 | 0.0033 | 1.72 |
| 137 | 4.83 | 0.0721 | 0.2046 | 0.4069 | 0.0014 | 0.773 |
| 138 | 4.87 | 0.0427 | 0.1242 | 0.2477 | 0.0074 | 1.21 |
| 139 | 4.92 | 0.0674 | 0.1930 | 0.3843 | 0.0155 | 0.763 |
| 140 | 4.97 | 0.0499 | 0.1430 | 0.2847 | 0.0000 | 1.11 |
| 141 | 5.03 | 0.0342 | 0.1014 | 0.2027 | 0.0067 | 1.47 |
| 142 | 5.07 | 0.0279 | 0.0843 | 0.1688 | 0.0207 | 1.52 |
| 143 | 5.14 | 0.0358 | 0.1068 | 0.2136 | 0.0416 | 1.07 |
| 144 | 5.30 | 0.0450 | 0.1339 | 0.2677 | 0.0017 | 1.17 |
| 145 | 5.33 | 0.0440 | 0.1294 | 0.2583 | 0.0006 | 1.22 |
| 146 | 5.41 | 0.0443 | 0.1280 | 0.2550 | 0.0007 | 1.24 |
| 147 | 5.41 | 0.0495 | 0.1425 | 0.2839 | 0.0023 | 1.10 |
| 148 | 5.51 | 0.0483 | 0.1394 | 0.2779 | 0.0011 | 1.13 |
| 149 | 5.57 | 0.0540 | 0.1543 | 0.3071 | 0.0013 | 1.02 |
| 150 | 5.60 | 0.0602 | 0.1704 | 0.3389 | 0.0008 | 0.930 |
| 151 | 5.63 | 0.0572 | 0.1626 | 0.3234 | 0.0007 | 0.975 |
| 152 | 5.70 | 0.0559 | 0.1582 | 0.3147 | 0.0010 | 0.999 |
| 153 | 5.77 | 0.0486 | 0.1392 | 0.2773 | 0.0004 | 1.14 |
| 154 | 5.81 | 0.0496 | 0.1402 | 0.2787 | 0.0011 | 1.13 |
| 155 | 5.88 | 0.0462 | 0.1296 | 0.2576 | 0.0002 | 1.23 |
| 156 | 5.99 | 0.0446 | 0.1253 | 0.2489 | 0.0001 | 1.27 |
| 157 | 6.04 | 0.0381 | 0.1104 | 0.2201 | 0.0106 | 1.32 |
| 158 | 6.15 | 0.0415 | 0.1155 | 0.2294 | 0.0015 | 1.36 |
| 159 | 6.21 | 0.0373 | 0.1059 | 0.2106 | 0.0016 | 1.48 |
| 160 | 6.27 | 0.0389 | 0.1091 | 0.2169 | 0.0019 | 1.43 |
| 161 | 6.29 | 0.0382 | 0.1141 | 0.2283 | 0.0248 | 1.15 |
| 162 | 6.37 | 0.0355 | 0.0977 | 0.1936 | 0.0010 | 1.61 |
| 163 | 6.45 | 0.0411 | 0.1158 | 0.2301 | 0.0009 | 1.36 |
| 164 | 6.48 | 0.0326 | 0.0886 | 0.1754 | 0.0005 | 1.79 |
| 165 | 6.49 | 0.0353 | 0.0968 | 0.1919 | 0.0005 | 1.64 |
| 166 | 6.51 | 0.0303 | 0.0831 | 0.1646 | 0.0008 | 1.90 |
| 167 | 6.57 | 0.0272 | 0.0738 | 0.1461 | 0.0005 | 2.14 |
| 168 | 6.62 | 0.0356 | 0.0959 | 0.1897 | 0.0010 | 1.64 |
| 169 | 6.63 | 0.0370 | 0.0996 | 0.1970 | 0.0006 | 1.59 |
| 170 | 6.68 | 0.0361 | 0.0976 | 0.1931 | 0.0005 | 1.62 |
| 171 | 6.72 | 0.0305 | 0.0831 | 0.1645 | 0.0005 | 1.90 |
| 172 | 6.73 | 0.0357 | 0.0967 | 0.1912 | 0.0005 | 1.64 |
| 173 | 6.85 | 0.0341 | 0.0912 | 0.1802 | 0.0004 | 1.74 |
| 174 | 6.89 | 0.0309 | 0.0827 | 0.1634 | 0.0005 | 1.91 |
| 175 | 6.92 | 0.0306 | 0.0816 | 0.1612 | 0.0002 | 1.95 |
| 176 | 6.94 | 0.0325 | 0.0872 | 0.1722 | 0.0005 | 1.82 |
| 177 | 7.01 | 0.0322 | 0.0862 | 0.1704 | 0.0006 | 1.83 |
| 178 | 7.14 | 0.0322 | 0.0854 | 0.1687 | 0.0004 | 1.85 |
| 179 | 7.53 | 0.0413 | 0.1097 | 0.2165 | 0.0000 | 1.45 |
| 180 | 7.69 | 0.0509 | 0.1349 | 0.2661 | 0.0000 | 1.18 |

Over the whole mesh at 300 K, with the branches numbered by frequency and the means weighted by heat capacity:

| Branch | Mean THz | Heat capacity (kJ/(m³ K)) | Mean speed (km/s) | Mean width (THz) | Particle conductivity (mW/(m K)) |
| --- | --- | --- | --- | --- | --- |
| 1 | 0.33 | 6.8 | 0.841 | 0.0332 | 16.5 |
| 2 | 0.39 | 6.8 | 0.777 | 0.0305 | 18.4 |
| 3 | 0.46 | 6.8 | 0.485 | 0.0405 | 7.0 |
| 4 | 0.51 | 6.9 | 0.343 | 0.0482 | 1.7 |
| 5 | 0.54 | 6.9 | 0.368 | 0.0484 | 2.0 |
| 6 | 0.58 | 6.9 | 0.263 | 0.0515 | 0.9 |
| 7 | 0.61 | 6.9 | 0.280 | 0.0461 | 0.9 |
| 8 | 0.65 | 6.9 | 0.297 | 0.0446 | 1.1 |
| 9 | 0.68 | 6.9 | 0.258 | 0.0459 | 0.6 |
| 10 | 0.71 | 6.9 | 0.279 | 0.0493 | 0.7 |
| 11 | 0.73 | 6.9 | 0.220 | 0.0524 | 0.5 |
| 12 | 0.75 | 6.9 | 0.218 | 0.0481 | 0.5 |
| 13 | 0.78 | 6.9 | 0.258 | 0.0498 | 0.6 |
| 14 | 0.81 | 6.9 | 0.275 | 0.0503 | 0.8 |
| 15 | 0.84 | 6.9 | 0.282 | 0.0551 | 0.7 |
| 16 | 0.87 | 6.9 | 0.278 | 0.0539 | 0.7 |
| 17 | 0.90 | 6.9 | 0.197 | 0.0621 | 0.3 |
| 18 | 0.93 | 6.9 | 0.239 | 0.0670 | 0.5 |
| 19 | 0.96 | 6.9 | 0.214 | 0.0633 | 0.4 |
| 20 | 0.98 | 6.9 | 0.211 | 0.0673 | 0.3 |
| 21 | 1.00 | 6.9 | 0.271 | 0.0677 | 0.6 |
| 22 | 1.03 | 6.9 | 0.239 | 0.0596 | 0.5 |
| 23 | 1.06 | 6.9 | 0.284 | 0.0653 | 0.6 |
| 24 | 1.08 | 6.9 | 0.265 | 0.0640 | 0.5 |
| 25 | 1.11 | 6.9 | 0.262 | 0.0674 | 0.5 |
| 26 | 1.13 | 6.9 | 0.237 | 0.0684 | 0.4 |
| 27 | 1.17 | 6.9 | 0.216 | 0.0656 | 0.4 |
| 28 | 1.19 | 6.9 | 0.207 | 0.0684 | 0.3 |
| 29 | 1.22 | 6.9 | 0.148 | 0.0716 | 0.2 |
| 30 | 1.25 | 6.9 | 0.210 | 0.0692 | 0.3 |
| 31 | 1.27 | 6.9 | 0.204 | 0.0648 | 0.3 |
| 32 | 1.30 | 6.9 | 0.178 | 0.0662 | 0.3 |
| 33 | 1.31 | 6.9 | 0.143 | 0.0589 | 0.2 |
| 34 | 1.33 | 6.9 | 0.184 | 0.0666 | 0.3 |
| 35 | 1.35 | 6.9 | 0.176 | 0.0694 | 0.2 |
| 36 | 1.37 | 6.9 | 0.129 | 0.0749 | 0.1 |
| 37 | 1.39 | 6.8 | 0.124 | 0.0705 | 0.1 |
| 38 | 1.41 | 6.8 | 0.147 | 0.0698 | 0.2 |
| 39 | 1.43 | 6.8 | 0.128 | 0.0720 | 0.1 |
| 40 | 1.45 | 6.8 | 0.111 | 0.0672 | 0.1 |
| 41 | 1.47 | 6.8 | 0.111 | 0.0649 | 0.1 |
| 42 | 1.49 | 6.8 | 0.129 | 0.0644 | 0.1 |
| 43 | 1.50 | 6.8 | 0.116 | 0.0632 | 0.1 |
| 44 | 1.52 | 6.8 | 0.119 | 0.0645 | 0.1 |
| 45 | 1.54 | 6.8 | 0.116 | 0.0663 | 0.1 |
| 46 | 1.55 | 6.8 | 0.128 | 0.0640 | 0.1 |
| 47 | 1.58 | 6.8 | 0.125 | 0.0697 | 0.1 |
| 48 | 1.59 | 6.8 | 0.128 | 0.0657 | 0.1 |
| 49 | 1.62 | 6.8 | 0.149 | 0.0687 | 0.1 |
| 50 | 1.64 | 6.8 | 0.186 | 0.0722 | 0.2 |
| 51 | 1.66 | 6.8 | 0.154 | 0.0785 | 0.1 |
| 52 | 1.68 | 6.8 | 0.186 | 0.0811 | 0.2 |
| 53 | 1.70 | 6.8 | 0.178 | 0.0871 | 0.2 |
| 54 | 1.72 | 6.8 | 0.209 | 0.0859 | 0.3 |
| 55 | 1.75 | 6.8 | 0.184 | 0.0977 | 0.2 |
| 56 | 1.77 | 6.8 | 0.135 | 0.1068 | 0.1 |
| 57 | 1.79 | 6.8 | 0.147 | 0.1105 | 0.1 |
| 58 | 1.81 | 6.8 | 0.188 | 0.1025 | 0.2 |
| 59 | 1.83 | 6.8 | 0.219 | 0.1043 | 0.2 |
| 60 | 1.86 | 6.8 | 0.298 | 0.0951 | 0.5 |
| 61 | 1.89 | 6.8 | 0.299 | 0.1161 | 0.4 |
| 62 | 1.93 | 6.8 | 0.171 | 0.1110 | 0.1 |
| 63 | 1.96 | 6.8 | 0.204 | 0.1160 | 0.2 |
| 64 | 1.99 | 6.8 | 0.192 | 0.1166 | 0.1 |
| 65 | 2.02 | 6.8 | 0.181 | 0.1189 | 0.1 |
| 66 | 2.06 | 6.8 | 0.200 | 0.1247 | 0.2 |
| 67 | 2.09 | 6.8 | 0.265 | 0.1153 | 0.3 |
| 68 | 2.12 | 6.8 | 0.312 | 0.1053 | 0.4 |
| 69 | 2.16 | 6.8 | 0.188 | 0.1042 | 0.2 |
| 70 | 2.19 | 6.8 | 0.156 | 0.1081 | 0.1 |
| 71 | 2.22 | 6.8 | 0.162 | 0.1124 | 0.1 |
| 72 | 2.25 | 6.8 | 0.156 | 0.1133 | 0.1 |
| 73 | 2.29 | 6.8 | 0.160 | 0.1256 | 0.1 |
| 74 | 2.33 | 6.8 | 0.151 | 0.1260 | 0.1 |
| 75 | 2.37 | 6.8 | 0.138 | 0.1297 | 0.1 |
| 76 | 2.40 | 6.8 | 0.134 | 0.1213 | 0.1 |
| 77 | 2.44 | 6.8 | 0.173 | 0.1321 | 0.1 |
| 78 | 2.50 | 6.8 | 0.240 | 0.1258 | 0.2 |
| 79 | 2.56 | 6.8 | 0.127 | 0.1197 | 0.1 |
| 80 | 2.62 | 6.8 | 0.184 | 0.1114 | 0.1 |
| 81 | 2.65 | 6.8 | 0.180 | 0.1297 | 0.1 |
| 82 | 2.70 | 6.8 | 0.197 | 0.1466 | 0.2 |
| 83 | 2.76 | 6.8 | 0.194 | 0.1624 | 0.1 |
| 84 | 2.79 | 6.8 | 0.190 | 0.2184 | 0.1 |
| 85 | 2.83 | 6.8 | 0.146 | 0.2346 | 0.1 |
| 86 | 2.87 | 6.8 | 0.167 | 0.2591 | 0.1 |
| 87 | 2.90 | 6.8 | 0.112 | 0.2406 | 0.0 |
| 88 | 2.93 | 6.8 | 0.129 | 0.2340 | 0.0 |
| 89 | 2.96 | 6.8 | 0.115 | 0.2355 | 0.0 |
| 90 | 2.99 | 6.7 | 0.084 | 0.2054 | 0.0 |
| 91 | 3.00 | 6.7 | 0.079 | 0.2102 | 0.0 |
| 92 | 3.02 | 6.7 | 0.111 | 0.1449 | 0.0 |
| 93 | 3.04 | 6.7 | 0.111 | 0.1522 | 0.0 |
| 94 | 3.07 | 6.7 | 0.108 | 0.1446 | 0.0 |
| 95 | 3.43 | 6.7 | 0.019 | 0.8269 | 0.0 |
| 96 | 3.54 | 6.7 | 0.032 | 0.5148 | 0.0 |
| 97 | 3.62 | 6.7 | 0.035 | 0.3796 | 0.0 |
| 98 | 3.71 | 6.7 | 0.059 | 0.2952 | 0.0 |
| 99 | 3.76 | 6.7 | 0.037 | 0.3010 | 0.0 |
| 100 | 3.77 | 6.7 | 0.047 | 0.2266 | 0.0 |
| 101 | 3.79 | 6.7 | 0.065 | 0.2835 | 0.0 |
| 102 | 3.83 | 6.7 | 0.036 | 0.1492 | 0.0 |
| 103 | 3.84 | 6.7 | 0.042 | 0.1282 | 0.0 |
| 104 | 3.86 | 6.7 | 0.049 | 0.1410 | 0.0 |
| 105 | 3.87 | 6.7 | 0.054 | 0.1402 | 0.0 |
| 106 | 3.90 | 6.7 | 0.055 | 0.1407 | 0.0 |
| 107 | 3.91 | 6.7 | 0.055 | 0.1384 | 0.0 |
| 108 | 3.93 | 6.7 | 0.053 | 0.1283 | 0.0 |
| 109 | 3.95 | 6.7 | 0.065 | 0.1220 | 0.0 |
| 110 | 3.97 | 6.7 | 0.076 | 0.1267 | 0.0 |
| 111 | 3.99 | 6.6 | 0.096 | 0.1102 | 0.0 |
| 112 | 4.01 | 6.6 | 0.072 | 0.1240 | 0.0 |
| 113 | 4.03 | 6.6 | 0.103 | 0.1313 | 0.0 |
| 114 | 4.06 | 6.6 | 0.085 | 0.1505 | 0.0 |
| 115 | 4.08 | 6.6 | 0.076 | 0.1539 | 0.0 |
| 116 | 4.10 | 6.6 | 0.076 | 0.1589 | 0.0 |
| 117 | 4.12 | 6.6 | 0.089 | 0.1534 | 0.0 |
| 118 | 4.15 | 6.6 | 0.104 | 0.1363 | 0.0 |
| 119 | 4.17 | 6.6 | 0.099 | 0.1535 | 0.0 |
| 120 | 4.20 | 6.6 | 0.115 | 0.1560 | 0.0 |
| 121 | 4.24 | 6.6 | 0.069 | 0.1294 | 0.0 |
| 122 | 4.26 | 6.6 | 0.071 | 0.1378 | 0.0 |
| 123 | 4.29 | 6.6 | 0.081 | 0.1483 | 0.0 |
| 124 | 4.36 | 6.6 | 0.069 | 0.2995 | 0.0 |
| 125 | 4.54 | 6.6 | 0.049 | 0.2621 | 0.0 |
| 126 | 4.64 | 6.6 | 0.039 | 0.1489 | 0.0 |
| 127 | 4.69 | 6.6 | 0.035 | 0.1368 | 0.0 |
| 128 | 4.72 | 6.6 | 0.045 | 0.1317 | 0.0 |
| 129 | 4.73 | 6.6 | 0.047 | 0.1080 | 0.0 |
| 130 | 4.75 | 6.6 | 0.045 | 0.1024 | 0.0 |
| 131 | 4.76 | 6.6 | 0.043 | 0.1063 | 0.0 |
| 132 | 4.78 | 6.6 | 0.043 | 0.1360 | 0.0 |
| 133 | 4.79 | 6.6 | 0.047 | 0.1198 | 0.0 |
| 134 | 4.80 | 6.6 | 0.037 | 0.1263 | 0.0 |
| 135 | 4.81 | 6.5 | 0.045 | 0.1237 | 0.0 |
| 136 | 4.82 | 6.5 | 0.064 | 0.1601 | 0.0 |
| 137 | 4.84 | 6.5 | 0.057 | 0.1937 | 0.0 |
| 138 | 4.88 | 6.5 | 0.027 | 0.1464 | 0.0 |
| 139 | 4.92 | 6.5 | 0.055 | 0.2077 | 0.0 |
| 140 | 4.98 | 6.5 | 0.042 | 0.1698 | 0.0 |
| 141 | 5.04 | 6.5 | 0.054 | 0.1239 | 0.0 |
| 142 | 5.07 | 6.5 | 0.052 | 0.1010 | 0.0 |
| 143 | 5.14 | 6.5 | 0.041 | 0.1306 | 0.0 |
| 144 | 5.31 | 6.5 | 0.137 | 0.1331 | 0.1 |
| 145 | 5.37 | 6.5 | 0.232 | 0.1381 | 0.2 |
| 146 | 5.42 | 6.5 | 0.117 | 0.1402 | 0.0 |
| 147 | 5.46 | 6.5 | 0.223 | 0.1414 | 0.1 |
| 148 | 5.51 | 6.4 | 0.170 | 0.1459 | 0.1 |
| 149 | 5.58 | 6.4 | 0.139 | 0.1465 | 0.1 |
| 150 | 5.63 | 6.4 | 0.178 | 0.1583 | 0.1 |
| 151 | 5.68 | 6.4 | 0.196 | 0.1617 | 0.1 |
| 152 | 5.74 | 6.4 | 0.232 | 0.1404 | 0.2 |
| 153 | 5.79 | 6.4 | 0.289 | 0.1375 | 0.3 |
| 154 | 5.85 | 6.4 | 0.317 | 0.1300 | 0.4 |
| 155 | 5.92 | 6.4 | 0.304 | 0.1214 | 0.3 |
| 156 | 6.02 | 6.4 | 0.213 | 0.1200 | 0.3 |
| 157 | 6.08 | 6.4 | 0.232 | 0.1263 | 0.2 |
| 158 | 6.15 | 6.3 | 0.253 | 0.1107 | 0.3 |
| 159 | 6.22 | 6.3 | 0.264 | 0.1119 | 0.3 |
| 160 | 6.27 | 6.3 | 0.169 | 0.1178 | 0.1 |
| 161 | 6.31 | 6.3 | 0.177 | 0.1264 | 0.1 |
| 162 | 6.35 | 6.3 | 0.251 | 0.1128 | 0.2 |
| 163 | 6.39 | 6.3 | 0.261 | 0.1048 | 0.3 |
| 164 | 6.43 | 6.3 | 0.211 | 0.0952 | 0.2 |
| 165 | 6.49 | 6.3 | 0.277 | 0.0865 | 0.4 |
| 166 | 6.52 | 6.3 | 0.305 | 0.0839 | 0.5 |
| 167 | 6.57 | 6.3 | 0.285 | 0.0843 | 0.4 |
| 168 | 6.62 | 6.3 | 0.339 | 0.0889 | 0.5 |
| 169 | 6.66 | 6.3 | 0.336 | 0.0855 | 0.5 |
| 170 | 6.71 | 6.3 | 0.336 | 0.0865 | 0.5 |
| 171 | 6.77 | 6.2 | 0.237 | 0.0909 | 0.3 |
| 172 | 6.82 | 6.2 | 0.260 | 0.0951 | 0.3 |
| 173 | 6.87 | 6.2 | 0.262 | 0.0878 | 0.4 |
| 174 | 6.95 | 6.2 | 0.357 | 0.0843 | 0.7 |
| 175 | 7.00 | 6.2 | 0.388 | 0.0844 | 0.8 |
| 176 | 7.07 | 6.2 | 0.551 | 0.0847 | 1.6 |
| 177 | 7.15 | 6.2 | 0.604 | 0.0899 | 1.8 |
| 178 | 7.32 | 6.1 | 0.700 | 0.0984 | 2.1 |
| 179 | 7.56 | 6.1 | 0.128 | 0.1426 | 0.0 |
| 180 | 7.70 | 6.1 | 0.091 | 0.2246 | 0.0 |

The heat capacity comes to 1.20 MJ/(m³ K), and the last column to 0.0840 W/(m K). The mean mode moves at 0.18 km/s and has a width of 0.12 THz, against a mean spacing between branches of 7.73/180 = 0.043 THz. Weighted by the particle conductivity, the median speed is 0.85 km/s, the median lifetime 4.6 ps and the median mean free path 3.1 nm.

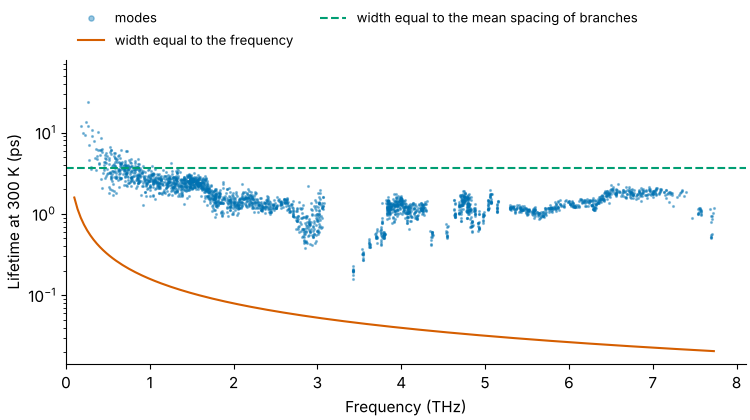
The lifetimes at 300 K of 2,500 modes of F3-1, picked at random from the mesh's distinct wave vectors. Modes below the dashed line overlap their neighbours, as do some above it where branches crowd. Below the solid line a mode would hardly oscillate, and none of those drawn lies there.

#### The conductivity

Conductivities are in W/(m K). x, y and z are the Cartesian axes in which the conventional cell's unit vectors are a = (1.000, 0.000, 0.001), b = (0.247, 0.969, 0.000), c = (0.089, 0.104, 0.991).

| T (K) | xx | yy | zz | yz | xz | xy | Mean as particles | Mean between branches | Mean in total | Width ÷ frequency, capped at 100%, mean by heat capacity |
| --- | --- | --- | --- | --- | --- | --- | --- | --- | --- | --- |
| 50 | 0.504 | 0.504 | 0.504 | 0.125 | −0.062 | 0.150 | 0.437 | 0.067 | 0.504 | 0.8% |
| 100 | 0.346 | 0.344 | 0.367 | 0.102 | −0.037 | 0.108 | 0.230 | 0.123 | 0.353 | 1.6% |
| 150 | 0.305 | 0.300 | 0.330 | 0.093 | −0.031 | 0.096 | 0.161 | 0.151 | 0.312 | 2.3% |
| 200 | 0.284 | 0.277 | 0.311 | 0.087 | −0.029 | 0.089 | 0.123 | 0.167 | 0.291 | 3.1% |
| 300 | 0.262 | 0.254 | 0.290 | 0.078 | −0.027 | 0.080 | 0.084 | 0.184 | 0.268 | 4.6% |
| 400 | 0.251 | 0.242 | 0.279 | 0.072 | −0.027 | 0.075 | 0.064 | 0.194 | 0.257 | 6.1% |
| 500 | 0.245 | 0.236 | 0.273 | 0.068 | −0.026 | 0.072 | 0.051 | 0.200 | 0.251 | 7.6% |
| 600 | 0.242 | 0.232 | 0.270 | 0.064 | −0.026 | 0.069 | 0.043 | 0.206 | 0.248 | 9.1% |
| 750 | 0.241 | 0.230 | 0.268 | 0.059 | −0.026 | 0.065 | 0.034 | 0.212 | 0.246 | 11.4% |
| 900 | 0.241 | 0.230 | 0.267 | 0.055 | −0.026 | 0.062 | 0.029 | 0.218 | 0.246 | 13.6% |

At 300 K the principal values are 0.138, 0.302 and 0.364, and the terms between branches give 69% of the mean. From 300 to 600 K the mean goes as T to the power −0.11, where particles with a classical heat capacity would give −1. The value at 50 K hangs on few modes, and is the least sure.

With the heat capacity C, the mean conductivity gives the diffusivity κ/C, which sets how fast a change of temperature spreads, and the effusivity √(κC), which sets how much heat a surface takes up.

| T (K) | κ (W/(m K)) | C (MJ/(m³ K)) | Diffusivity (mm²/s) | Effusivity (W √s/(m² K)) |
| --- | --- | --- | --- | --- |
| 100 | 0.353 | 0.971 | 0.363 | 590 |
| 300 | 0.268 | 1.20 | 0.224 | 570 |
| 600 | 0.248 | 1.23 | 0.202 | 550 |

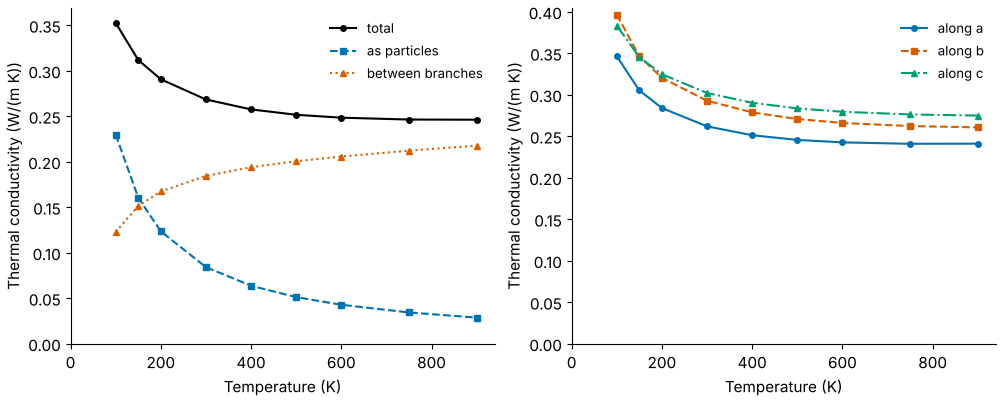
The lattice's thermal conductivity of F3-1, from the first run (on a mesh, with Lorentzian lines), as the mean over directions with its two parts (left), and in total along the conventional cell's axes (right).

#### Which phonons carry it

| Frequency (THz) | Particle conductivity at 300 K (mW/(m K)) |
| --- | --- |
| 0.00 to 0.39 | 34.5 |
| 0.39 to 0.77 | 16.3 |
| 0.77 to 1.16 | 7.4 |
| 1.16 to 1.55 | 3.4 |
| 1.55 to 1.93 | 3.4 |
| 1.93 to 2.32 | 2.0 |
| 2.32 to 2.71 | 1.1 |
| 2.71 to 3.09 | 0.6 |
| 3.09 to 3.48 | 0.0 |
| 3.48 to 3.87 | 0.0 |
| 3.87 to 4.25 | 0.4 |
| 4.25 to 4.64 | 0.0 |
| 4.64 to 5.02 | 0.1 |
| 5.02 to 5.41 | 0.3 |
| 5.41 to 5.80 | 0.9 |
| 5.80 to 6.18 | 1.5 |
| 6.18 to 6.57 | 2.5 |
| 6.57 to 6.96 | 3.3 |
| 6.96 to 7.34 | 5.9 |
| 7.34 to 7.73 | 0.4 |

| Mean free path up to (nm) | Share of the particle conductivity |
| --- | --- |
| 0.12 | 0.7% |
| 0.24 | 2.8% |
| 0.48 | 10.5% |
| 0.96 | 25.2% |
| 1.9 | 42.2% |
| 3.9 | 52.6% |
| 7.7 | 59.7% |
| 15 | 78.9% |

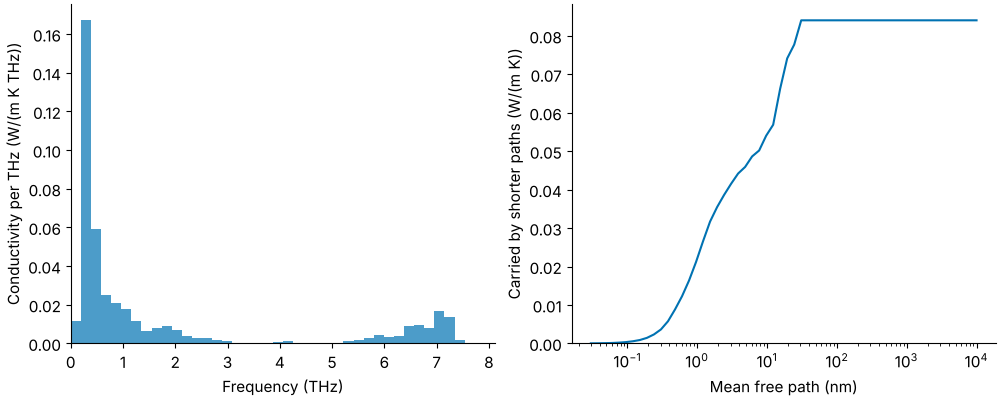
Which phonons of F3-1 carry the particle part of the conductivity at 300 K, by frequency (left) and accumulated over mean free path (right). Half of it comes from under 0.5 THz, and half from paths shorter than 3.1 nm.

Walls a distance L apart add a rate of about v/L to each mode. This is the mean conductivity with them, taking the terms between branches as unchanged, beside that of an isotopically pure crystal.

| T (K) | Large crystal | L = 10 nm | L = 30 nm | L = 100 nm | L = 1,000 nm | No isotopes |
| --- | --- | --- | --- | --- | --- | --- |
| 100 | 0.353 | 0.228 | 0.270 | 0.311 | 0.347 | 0.354 |
| 300 | 0.268 | 0.241 | 0.254 | 0.263 | 0.268 | 0.269 |
| 600 | 0.248 | 0.239 | 0.244 | 0.247 | 0.248 | 0.248 |

#### Convergence

At 300 K, as means over directions in W/(m K):

| Run | Wave vectors | Range of the constants (Å) | As particles | Between branches | Total |
| --- | --- | --- | --- | --- | --- |
| Main | 60 | 6.58 | 0.084 | 0.184 | 0.268 |
| Coarser mesh | 24 | 6.58 | 0.065 | 0.186 | 0.251 |
| Coarser mesh and shorter range | 24 | 5.40 | 0.064 | 0.184 | 0.248 |

The runs' differences give an error bar on the mean at 300 K. Where the finer mesh gives more, what a mesh misses is taken to go as its spacing.

| Source | Arithmetic | Change (W/(m K)) |
| --- | --- | --- |
| Mesh, carried on to an endless one | (0.268 − 0.251)/(∛(60/24) − 1) | 0.048 |
| Range of the constants | 0.248 − 0.251 | −0.003 |

The root of the sum of their squares is 0.048 W/(m K).

A finite mesh misses the longest sound waves, and relaxation times treat collisions that keep the crystal momentum as if they resisted the flow. Both tend to make the value too low, and leaving out four-phonon scattering and defects makes it too high.

### The polymorph's values

At 300 K the mean is 0.27 ± 0.05 W/(m K). That bar is the mean's alone, and covers the mesh and the range of the third-order constants, but those constants weren't tested against DFT for F3-1. It doesn't cover the harmonic supercell's size, four-phonon scattering, the shift of frequencies with temperature or defects, which may matter more.

At 300 K F3-1 conducts 0.262, 0.293 and 0.302 W/(m K) along its conventional axes a, b and c. Half of its particle part comes from mean free paths under 3.1 nm, and grains of 30 nm would bring the mean down to 0.254 W/(m K).

The formula for the coherence counts beating within one layer, chain or molecular unit as flow, even where no force joins that unit to the next. So it can overstate the conductivity across weak bonds, and with it the mean, which the bar doesn't cover. With the force constants interpolated between the supercell's own wave vectors, F3-1 has imaginary modes down to 0.06i THz, which are left out of any sum that meets them. At q = (−1/11, 1/11, −1/11) in the conventional cell's reciprocal axes, interpolation gives 0.06i THz, and a supercell that holds that wave vector gives 0.11 THz. So that mode is an artefact of the interpolation. In F3-1 47% of the rms force at 600 K isn't harmonic, so its values at that temperature and above are rough. For Ag in F3-1 61% of the rms force isn't harmonic at 300 K, so that element's motion is rough from there. No separate long-range electric term is added to the phonons, so the splitting of longitudinal from transverse optical modes is missing at Γ and rough near it. The values are for a perfect crystal, and assume that the phase survives at each temperature.





Further known sources of error: the Lorentzian lines, which overstate the terms between branches; the mesh of k-points or wave vectors.

## Inelastic neutron scattering of polymorph F3-1

The phonons here are calculated in the learned interatomic potential that was used for the structure search.

A neutron that creates a phonon loses that phonon's energy, so the scattering at each momentum transfer Q maps the spectrum. For one mode of angular frequency ω and eigenvector e, the strength is |Σ b·exp(−Q·U·Q/2)·(Q·e)/√m|²·(n + 1)·ħ/(2ω). Σ runs over the primitive cell's N atoms, b is the natural element's coherent scattering length in pymatgen's table, U the atom's mean square displacement, m its mass and n the mode's occupation. The dynamical matrix is taken at Q with the atoms' positions in its phases, so e already holds the phase factor through which the atoms interfere. S(Q, E) is the sum of the strengths in an energy bin, averaged over the directions of Q, and divided by N and by the bin's width. Modes under 0.1 THz are left out.

### Polymorph F3-1

The phonons are the learned potential's, from a supercell of 1200 atoms. In each of 40 shells of Q, 0.25 1/Å thick, 100 vectors were drawn at random. The table gives S(Q, E) in thousandths of fm² per meV and atom, averaged over ranges of Q in 1/Å. Empty rows are skipped. Below the optical modes the scattering comes from few of the vectors, and is the least sure. Warming fills the low modes, but its thermal factor also weakens every one-phonon line, so the warm spectrum can lie under the cold one at high energies.

| Energy (meV) | 20 K, Q 0 to 2 | 20 K, Q 2 to 4 | 20 K, Q 4 to 6 | 20 K, Q 6 to 8 | 20 K, Q 8 to 10 | 300 K, Q 2 to 10 |
| --- | --- | --- | --- | --- | --- | --- |
| 0.0 to 0.8 | 1.2 | 21.0 | 41.2 | 73.5 | 300.3 | 256.8 |
| 0.8 to 1.7 | 12.9 | 183.5 | 307.7 | 559.0 | 705.2 | 1228.1 |
| 1.7 to 2.5 | 22.7 | 225.4 | 520.3 | 937.6 | 1386.5 | 1457.7 |
| 2.5 to 3.3 | 21.0 | 203.8 | 499.9 | 867.2 | 1239.0 | 1156.3 |
| 3.3 to 4.2 | 14.6 | 158.4 | 367.3 | 642.1 | 969.1 | 785.9 |
| 4.2 to 5.0 | 11.5 | 123.8 | 303.0 | 534.9 | 759.2 | 563.0 |
| 5.0 to 5.8 | 12.8 | 124.9 | 303.6 | 540.5 | 823.0 | 500.2 |
| 5.8 to 6.6 | 13.4 | 131.8 | 333.0 | 590.1 | 833.7 | 481.3 |
| 6.6 to 7.5 | 11.4 | 93.8 | 254.5 | 439.1 | 641.9 | 314.0 |
| 7.5 to 8.3 | 6.8 | 55.0 | 142.6 | 271.7 | 359.4 | 166.6 |
| 8.3 to 9.1 | 5.6 | 50.5 | 126.9 | 230.4 | 317.7 | 135.2 |
| 9.1 to 10.0 | 4.4 | 43.3 | 111.9 | 196.1 | 278.2 | 116.3 |
| 10.0 to 10.8 | 2.0 | 25.2 | 67.1 | 106.2 | 156.1 | 67.2 |
| 10.8 to 11.6 | 2.7 | 28.8 | 76.4 | 126.5 | 190.5 | 73.6 |
| 11.6 to 12.5 | 4.1 | 41.9 | 110.1 | 185.6 | 289.6 | 104.5 |
| 12.5 to 13.3 | 1.3 | 16.6 | 44.5 | 78.3 | 121.9 | 45.4 |
| 14.1 to 15.0 | 1.6 | 9.3 | 22.6 | 42.4 | 55.4 | 12.9 |
| 15.0 to 15.8 | 3.6 | 21.4 | 54.2 | 96.0 | 135.0 | 40.2 |
| 15.8 to 16.6 | 8.0 | 47.9 | 122.9 | 226.7 | 311.0 | 98.8 |
| 16.6 to 17.5 | 5.2 | 34.3 | 90.2 | 153.3 | 231.3 | 70.0 |
| 17.5 to 18.3 | 2.5 | 16.7 | 41.8 | 71.8 | 109.1 | 31.7 |
| 18.3 to 19.1 | 0.5 | 2.9 | 8.4 | 15.0 | 20.5 | 5.0 |
| 19.1 to 19.9 | 6.6 | 36.1 | 97.4 | 176.6 | 254.2 | 69.0 |
| 19.9 to 20.8 | 2.6 | 14.3 | 36.2 | 65.6 | 96.6 | 24.6 |
| 20.8 to 21.6 | 2.4 | 10.7 | 26.2 | 49.0 | 70.5 | 20.6 |
| 21.6 to 22.4 | 2.4 | 9.3 | 25.0 | 43.6 | 62.0 | 17.1 |
| 22.4 to 23.3 | 3.1 | 12.3 | 32.1 | 56.0 | 87.9 | 22.8 |
| 23.3 to 24.1 | 2.8 | 11.5 | 31.6 | 54.5 | 80.7 | 21.8 |
| 24.1 to 24.9 | 1.7 | 7.9 | 21.1 | 35.1 | 56.5 | 13.7 |
| 24.9 to 25.8 | 2.0 | 9.2 | 24.1 | 42.5 | 64.7 | 15.6 |
| 25.8 to 26.6 | 3.0 | 13.6 | 34.7 | 62.8 | 96.8 | 23.0 |
| 26.6 to 27.4 | 2.9 | 12.7 | 32.7 | 61.7 | 90.4 | 23.1 |
| 27.4 to 28.3 | 2.4 | 10.7 | 28.0 | 52.9 | 75.5 | 19.4 |
| 28.3 to 29.1 | 1.9 | 10.0 | 25.3 | 43.9 | 65.7 | 16.5 |
| 29.1 to 29.9 | 1.1 | 5.9 | 14.6 | 25.2 | 37.2 | 9.1 |
| 29.9 to 30.8 | 0.5 | 2.5 | 5.2 | 11.4 | 14.2 | 3.6 |
| 30.8 to 31.6 | 0.5 | 2.0 | 5.2 | 8.9 | 14.7 | 2.3 |
| 31.6 to 32.4 | 0.5 | 1.6 | 4.7 | 8.9 | 13.0 | 2.3 |

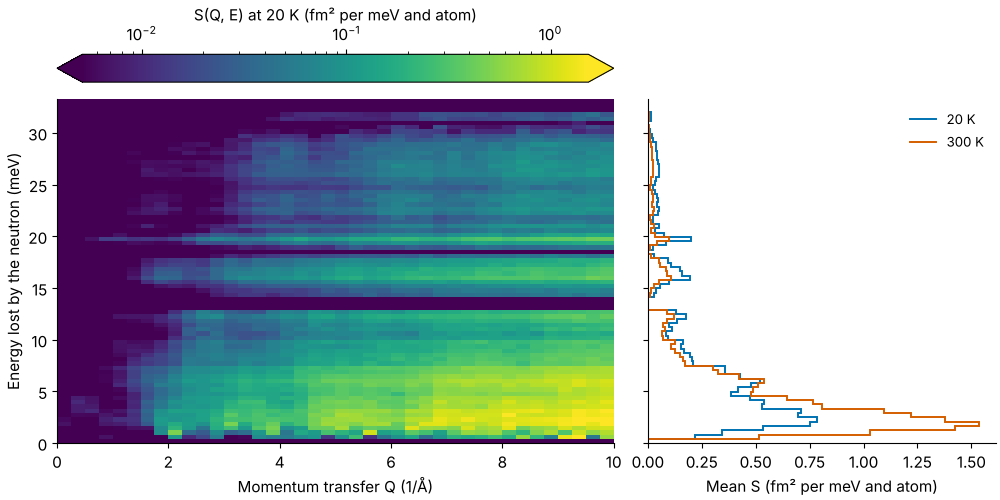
The coherent one-phonon scattering by a powder of F3-1 at 20 K (left, on a logarithmic scale), and its mean over Q from 2 to 10 1/Å at two temperatures (right). The speckle comes from sampling 100 vectors in each shell of Q.

These are the peaks of the mean spectrum at 20 K. A peak is a bin, 0.42 meV wide, that stands over three combined standard errors above the dip between it and any higher one. The search starts after the first bin that lies wholly above 0.1 THz, and at most the ten highest are listed.

| Energy (meV) | THz | S (fm² per meV and atom) | Standard error of S over ten batches of directions |
| --- | --- | --- | --- |
| 2.3 | 0.55 | 0.7843 | ±0.0204 |
| 6.0 | 1.46 | 0.5179 | ±0.0056 |
| 9.8 | 2.36 | 0.1631 | ±0.0024 |
| 11.0 | 2.66 | 0.1110 | ±0.0023 |
| 12.3 | 2.96 | 0.1774 | ±0.0032 |
| 16.0 | 3.87 | 0.1956 | ±0.0033 |
| 19.7 | 4.77 | 0.1991 | ±0.0022 |
| 21.0 | 5.08 | 0.0525 | ±0.0012 |
| 22.7 | 5.48 | 0.0533 | ±0.0012 |
| 26.0 | 6.28 | 0.0534 | ±0.0006 |

### Limits

As a test, six supercells were drawn from the harmonic phonons' own distribution of displacements, with zero-point motion. This is the rms force that the harmonic constants miss in them, as a share of the whole, at the first of 100, 300 and 600 K where it passes 40%. The test's supercell is smaller than the phonons', and has harmonic constants of its own. A large share need not shift an element's mean frequency much.

| T (K) | All atoms of F3-1 | K | Br | Y | Ag | Au |
| --- | --- | --- | --- | --- | --- | --- |
| 300 | 34% | 43% | 34% | 27% | 61% | 43% |
| 600 | 47% | 66% | 43% | 39% | 66% | 82% |

The bars cover the sampling alone. Incoherent scattering, absorption, scattering by several phonons and the modes' widths are left out, as is which Q and E an instrument can reach. With the force constants interpolated between the supercell's own wave vectors, F3-1 has imaginary modes down to 0.06i THz, which are left out of any sum that meets them. At q = (−1/11, 1/11, −1/11) in the conventional cell's reciprocal axes, interpolation gives 0.06i THz, and a supercell that holds that wave vector gives 0.11 THz. So that mode is an artefact of the interpolation. In F3-1 47% of the rms force at 600 K isn't harmonic, so its values at that temperature and above are rough. For Ag in F3-1 61% of the rms force isn't harmonic at 300 K, so that element's motion is rough from there. No separate long-range electric term is added to the phonons, so the splitting of longitudinal from transverse optical modes is missing at Γ and rough near it.

## Powder patterns and thermal motion of polymorph F3-1

DFT here is VASP in r²SCAN+rVV10.

The phonons here are calculated in the learned interatomic potential that was used for the structure search.

A powder pattern is how a laboratory would recognise the phase. The lines' places follow from the cell by Bragg's law, λ = 2d sin θ, and their strengths from the structure factor F = Σ f·exp(−2π² g·U·g)·exp(2πi g·r), summed over the atoms. Here g is the reciprocal vector of length 1/d, r an atom's place, U its tensor of mean square displacements, and f its scattering strength. For X-rays f starts at the atomic number and falls with sin θ/λ, and for neutrons it's a fixed length, which doesn't grow with the atomic number. Both come from standard tables for neutral, natural atoms. The wavelength is set to λ = 1.5406 Å (copper Kα₁) throughout.

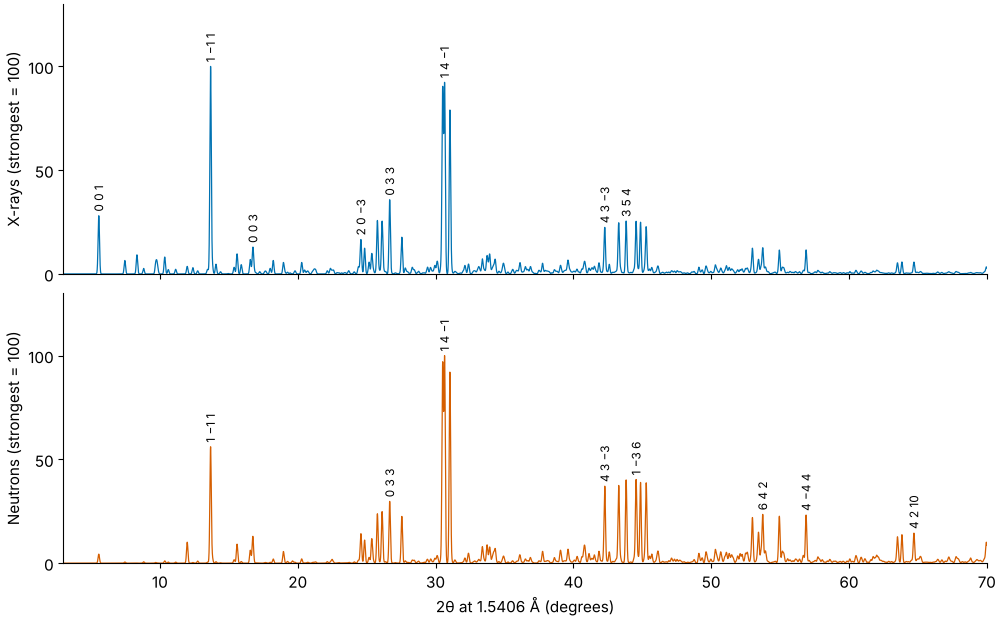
The calculated powder pattern of F3-1, for X-rays (top) and neutrons (bottom). Lines are given a full width of 0.12°, and some strong peaks are labelled, in the conventional cell of F3-1, by the reflection that adds the most at their top.

### Polymorph F3-1

DFT's static cell, in P1, has a = 10.847, b = 12.171 and c = 15.876 Å, with α = 82.6°, β = 84.6° and γ = 76.2°. The thermal strain comes from the learned potential's phonons in twelve strained cells. To first order it is the elastic compliance times Σ E·γ/V, where E is a mode's energy with its zero-point part, γ its Grüneisen tensor and V the volume. At 300 K that gives 0.84%, 0.75% and 1.01% along a, b and c. The cell then has a = 10.938, b = 12.262 and c = 16.036 Å, with α = 82.8°, β = 84.4° and γ = 76.3°, which is 2.7% larger in volume. The fractional coordinates are left as DFT's.

#### Thermal motion

An atom of mass m has U = Σ E·e·e*/(m·ω²), averaged over the mesh's wave vectors and summed over the branches, where E is a mode's energy with its zero-point part and e the atom's part of its eigenvector. These come from the learned potential's harmonic phonons, on a mesh of 8×6×6. A finite mesh misses a little of the longest waves' motion. At 300 K the distinct sites have the following, in Å², with B = 8π²U for the mean.

| Element and Wyckoff letter | x | y | z | Least U | Middle | Greatest | Mean U | B |
| --- | --- | --- | --- | --- | --- | --- | --- | --- |
| K a | 0.9754 | 0.1766 | 0.2870 | 0.0278 | 0.0313 | 0.1447 | 0.0679 | 5.36 |
| K a | 0.0173 | 0.4929 | 0.3581 | 0.0287 | 0.0315 | 0.1876 | 0.0826 | 6.52 |
| Br a | 0.7726 | 0.8727 | 0.7805 | 0.0287 | 0.0338 | 0.0696 | 0.0440 | 3.48 |
| Br a | 0.9764 | 0.1017 | 0.8880 | 0.0265 | 0.0363 | 0.0595 | 0.0407 | 3.22 |
| Br a | 0.0322 | 0.5310 | 0.7885 | 0.0266 | 0.0296 | 0.0677 | 0.0413 | 3.26 |
| Br a | 0.2095 | 0.7877 | 0.8579 | 0.0296 | 0.0344 | 0.1069 | 0.0570 | 4.50 |
| Br a | 0.7521 | 0.0831 | 0.5669 | 0.0257 | 0.0275 | 0.0561 | 0.0364 | 2.88 |
| Br a | 0.8789 | 0.3056 | 0.6840 | 0.0236 | 0.0246 | 0.0410 | 0.0298 | 2.35 |
| Br a | 0.3197 | 0.3759 | 0.2785 | 0.0237 | 0.0261 | 0.0496 | 0.0331 | 2.62 |
| Br a | 0.4625 | 0.2767 | 0.0428 | 0.0229 | 0.0292 | 0.0541 | 0.0354 | 2.79 |
| Br a | 0.6742 | 0.2882 | 0.3708 | 0.0245 | 0.0252 | 0.0468 | 0.0322 | 2.54 |
| Br a | 0.5377 | 0.3838 | 0.6104 | 0.0240 | 0.0290 | 0.0557 | 0.0363 | 2.86 |
| Br a | 0.2430 | 0.5777 | 0.0797 | 0.0248 | 0.0281 | 0.0576 | 0.0368 | 2.91 |
| Br a | 0.1241 | 0.3433 | 0.9676 | 0.0225 | 0.0248 | 0.0440 | 0.0304 | 2.40 |
| Br a | 0.3907 | 0.4765 | 0.8296 | 0.0222 | 0.0290 | 0.0603 | 0.0372 | 2.93 |
| Br a | 0.6130 | 0.1802 | 0.8232 | 0.0221 | 0.0298 | 0.0638 | 0.0385 | 3.04 |
| Br a | 0.8051 | 0.1895 | 0.1278 | 0.0262 | 0.0415 | 0.0531 | 0.0402 | 3.18 |
| Br a | 0.9740 | 0.4199 | 0.1856 | 0.0269 | 0.0377 | 0.0592 | 0.0413 | 3.26 |
| Br a | 0.0228 | 0.8827 | 0.1089 | 0.0290 | 0.0386 | 0.0649 | 0.0442 | 3.49 |
| Br a | 0.2169 | 0.1226 | 0.1630 | 0.0256 | 0.0408 | 0.0480 | 0.0381 | 3.01 |
| Br a | 0.7559 | 0.4218 | 0.9060 | 0.0264 | 0.0294 | 0.0509 | 0.0356 | 2.81 |
| Br a | 0.8839 | 0.6511 | 0.0036 | 0.0219 | 0.0268 | 0.0519 | 0.0335 | 2.65 |
| Br a | 0.3386 | 0.7103 | 0.6135 | 0.0231 | 0.0273 | 0.0509 | 0.0338 | 2.67 |
| Br a | 0.4585 | 0.6024 | 0.3806 | 0.0235 | 0.0309 | 0.0646 | 0.0397 | 3.13 |
| Br a | 0.6683 | 0.6206 | 0.7051 | 0.0222 | 0.0267 | 0.0505 | 0.0331 | 2.62 |
| Br a | 0.5461 | 0.7185 | 0.9325 | 0.0225 | 0.0288 | 0.0553 | 0.0355 | 2.80 |
| Br a | 0.2466 | 0.9201 | 0.4152 | 0.0261 | 0.0267 | 0.0628 | 0.0385 | 3.04 |
| Br a | 0.1320 | 0.7067 | 0.3056 | 0.0228 | 0.0241 | 0.0425 | 0.0298 | 2.35 |
| Br a | 0.3982 | 0.8096 | 0.1577 | 0.0232 | 0.0276 | 0.0674 | 0.0394 | 3.11 |
| Br a | 0.6068 | 0.5105 | 0.1530 | 0.0225 | 0.0285 | 0.0596 | 0.0368 | 2.91 |
| Br a | 0.7745 | 0.5379 | 0.4827 | 0.0273 | 0.0472 | 0.0575 | 0.0440 | 3.47 |
| Br a | 0.9781 | 0.7955 | 0.5337 | 0.0272 | 0.0304 | 0.0814 | 0.0463 | 3.66 |
| Br a | 0.0220 | 0.2473 | 0.4620 | 0.0262 | 0.0356 | 0.0680 | 0.0433 | 3.42 |
| Br a | 0.1902 | 0.4781 | 0.5208 | 0.0260 | 0.0500 | 0.0603 | 0.0454 | 3.59 |
| Br a | 0.7562 | 0.7435 | 0.2347 | 0.0261 | 0.0267 | 0.0613 | 0.0380 | 3.00 |
| Br a | 0.8678 | 0.9593 | 0.3442 | 0.0226 | 0.0240 | 0.0382 | 0.0283 | 2.23 |
| Br a | 0.3416 | 0.0318 | 0.9432 | 0.0225 | 0.0265 | 0.0451 | 0.0314 | 2.48 |
| Br a | 0.4483 | 0.9401 | 0.7203 | 0.0217 | 0.0275 | 0.0627 | 0.0373 | 2.95 |
| Br a | 0.6604 | 0.9518 | 0.0358 | 0.0222 | 0.0280 | 0.0562 | 0.0355 | 2.80 |
| Br a | 0.5437 | 0.0566 | 0.2651 | 0.0238 | 0.0314 | 0.0617 | 0.0390 | 3.08 |
| Br a | 0.2452 | 0.2389 | 0.7465 | 0.0262 | 0.0286 | 0.0503 | 0.0350 | 2.77 |
| Br a | 0.1129 | 0.0155 | 0.6459 | 0.0217 | 0.0267 | 0.0501 | 0.0328 | 2.59 |
| Br a | 0.3903 | 0.1533 | 0.4963 | 0.0223 | 0.0288 | 0.0609 | 0.0373 | 2.95 |
| Br a | 0.5990 | 0.8538 | 0.4929 | 0.0227 | 0.0275 | 0.0648 | 0.0384 | 3.03 |
| Y a | 0.2199 | 0.3495 | 0.1246 | 0.0199 | 0.0252 | 0.0302 | 0.0251 | 1.98 |
| Y a | 0.7755 | 0.3089 | 0.5242 | 0.0200 | 0.0252 | 0.0320 | 0.0257 | 2.03 |
| Y a | 0.3649 | 0.2549 | 0.8911 | 0.0218 | 0.0232 | 0.0335 | 0.0262 | 2.07 |
| Y a | 0.6373 | 0.3999 | 0.7637 | 0.0222 | 0.0231 | 0.0360 | 0.0271 | 2.14 |
| Y a | 0.2273 | 0.6930 | 0.4675 | 0.0200 | 0.0291 | 0.0301 | 0.0264 | 2.08 |
| Y a | 0.7861 | 0.6455 | 0.8495 | 0.0208 | 0.0271 | 0.0327 | 0.0269 | 2.12 |
| Y a | 0.3632 | 0.5958 | 0.2226 | 0.0214 | 0.0226 | 0.0337 | 0.0259 | 2.04 |
| Y a | 0.6446 | 0.7269 | 0.0877 | 0.0211 | 0.0234 | 0.0356 | 0.0267 | 2.11 |
| Y a | 0.2028 | 0.0195 | 0.8054 | 0.0208 | 0.0266 | 0.0315 | 0.0263 | 2.08 |
| Y a | 0.7864 | 0.9702 | 0.1757 | 0.0197 | 0.0282 | 0.0302 | 0.0260 | 2.06 |
| Y a | 0.3540 | 0.9389 | 0.5653 | 0.0210 | 0.0237 | 0.0342 | 0.0263 | 2.08 |
| Y a | 0.6314 | 0.0666 | 0.4211 | 0.0216 | 0.0229 | 0.0325 | 0.0257 | 2.03 |
| Ag a | 0.0465 | 0.1013 | 0.0496 | 0.0405 | 0.0486 | 0.0829 | 0.0573 | 4.53 |
| Ag a | 0.9533 | 0.4970 | 0.5982 | 0.0319 | 0.0628 | 0.1209 | 0.0719 | 5.67 |
| Au a | 0.9936 | 0.8284 | 0.8138 | 0.0298 | 0.0368 | 0.0667 | 0.0444 | 3.51 |
| Au a | 0.0067 | 0.6784 | 0.6692 | 0.0287 | 0.0330 | 0.0433 | 0.0350 | 2.76 |

| T (K) | Mean U of K | Mean U of Br | Mean U of Y | Mean U of Ag | Mean U of Au |
| --- | --- | --- | --- | --- | --- |
| 0 | 0.0059 | 0.0032 | 0.0022 | 0.0040 | 0.0023 |
| 100 | 0.0260 | 0.0130 | 0.0091 | 0.0219 | 0.0134 |
| 200 | 0.0505 | 0.0252 | 0.0176 | 0.0432 | 0.0265 |
| 300 | 0.0753 | 0.0376 | 0.0262 | 0.0646 | 0.0397 |
| 400 | 0.1002 | 0.0501 | 0.0348 | 0.0861 | 0.0529 |
| 600 | 0.1500 | 0.0750 | 0.0522 | 0.1290 | 0.0793 |
| 900 | 0.2249 | 0.1125 | 0.0782 | 0.1935 | 0.1189 |

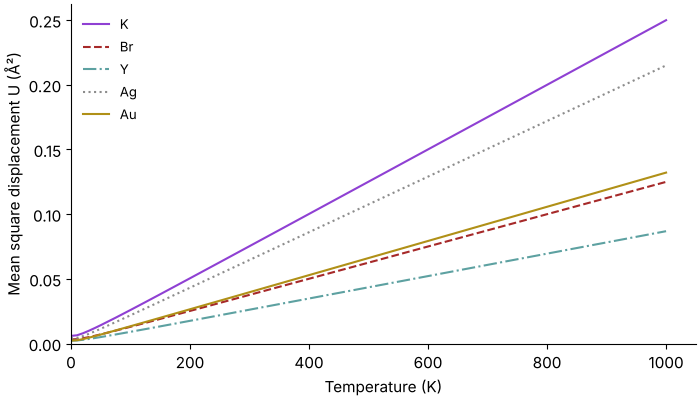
The harmonic mean square displacement along one direction in F3-1, averaged over directions and over each element's atoms. What remains at 0 K is zero-point motion.

#### The strongest X-ray line, worked through

For 1 −1 1, d = 6.4693 Å, so 2θ = 13.68° and sin θ/λ = 0.0773 per Å. Each element's sum is over its atoms in the calculated cell of 60, and holds their phases and thermal factors.

| Element | f (electrons) | Sum, real part | Imaginary part |
| --- | --- | --- | --- |
| K | 17.41 | 1.480 | −0.136 |
| Br | 33.40 | −0.551 | 0.051 |
| Y | 36.55 | 11.802 | −0.482 |
| Ag | 45.07 | 1.857 | 0.286 |
| Au | 76.61 | 1.959 | −0.145 |

Adding f times each sum gives |F| = 672.7 electrons. The line's strength is |F|² times the number of equivalent reflections, 2, times the Lorentz and polarisation factor (1 + cos²2θ)/(sin²θ·cos θ) = 138.1. Neutrons have the same form without the factor 1 + cos²2θ.

#### Lines

From 2θ = 3.1° to 70°, 218 distinct reflections reach 1% of the strongest for X-rays or for neutrons. These are the 150 strongest. Reflections that overlap are listed apart.

| h k l | d (Å) | 2θ (°) | Equivalents | X-ray F (electrons) | X-ray strength (strongest = 100) | Neutron F (fm) | Neutron strength (strongest = 100) |
| --- | --- | --- | --- | --- | --- | --- | --- |
| 0 0 1 | 15.8672 | 5.57 | 2 | 144.0 | 28.1 | 13.6 | 4.4 |
| 0 1 0 | 11.8474 | 7.46 | 2 | 93.0 | 6.5 | 6.4 | 0.6 |
| 1 0 0 | 10.6016 | 8.33 | 2 | 123.9 | 9.2 | 2.4 | 0.1 |
| 0 1 1 | 10.0181 | 8.82 | 2 | 70.4 | 2.7 | 8.3 | 0.7 |
| 1 0 1 | 9.1195 | 9.69 | 2 | 99.3 | 4.4 | 6.5 | 0.3 |
| 0 1 −1 | 9.0428 | 9.77 | 2 | 104.8 | 4.8 | 0.9 | 0.0 |
| 1 1 0 | 8.9768 | 9.85 | 2 | 67.9 | 2.0 | 3.6 | 0.1 |
| 1 0 −1 | 8.5392 | 10.35 | 2 | 144.9 | 8.2 | 12.7 | 1.1 |
| 1 1 1 | 8.3321 | 10.61 | 2 | 75.5 | 2.1 | 8.9 | 0.5 |
| 0 0 2 | 7.9336 | 11.14 | 2 | 81.8 | 2.2 | 9.2 | 0.5 |
| 1 1 −1 | 7.3803 | 11.98 | 2 | 112.4 | 3.7 | 44.4 | 10.3 |
| 1 −1 0 | 7.1367 | 12.39 | 2 | 106.0 | 3.0 | 8.1 | 0.3 |
| 0 1 2 | 6.9426 | 12.74 | 2 | 76.6 | 1.5 | 14.8 | 1.0 |
| 1 0 2 | 6.5802 | 13.45 | 2 | 87.8 | 1.8 | 10.0 | 0.4 |
| 1 −1 1 | 6.4693 | 13.68 | 2 | 672.7 | 100.0 | 119.1 | 57.3 |
| 1 1 2 | 6.4094 | 13.81 | 2 | 133.7 | 3.9 | 24.7 | 2.4 |
| 0 1 −2 | 6.2898 | 14.07 | 2 | 150.1 | 4.7 | 13.5 | 0.7 |
| 0 2 1 | 5.7539 | 15.39 | 2 | 125.1 | 2.7 | 22.5 | 1.6 |
| 1 2 1 | 5.6766 | 15.60 | 2 | 239.4 | 9.7 | 54.8 | 9.3 |
| 1 1 −2 | 5.5683 | 15.90 | 2 | 166.2 | 4.5 | 16.2 | 0.8 |
| −1 1 2 | 5.3494 | 16.56 | 2 | 212.9 | 6.8 | 47.9 | 6.3 |
| 2 0 0 | 5.3008 | 16.71 | 2 | 34.4 | 0.2 | 29.6 | 2.4 |
| 0 0 3 | 5.2891 | 16.75 | 2 | 287.6 | 12.1 | 64.6 | 11.3 |
| 1 −1 2 | 5.2634 | 16.83 | 2 | 108.0 | 1.7 | 6.2 | 0.1 |
| 2 0 −1 | 4.9236 | 18.00 | 2 | 146.0 | 2.7 | 13.2 | 0.4 |
| 2 1 −1 | 4.8631 | 18.23 | 2 | 220.8 | 6.0 | 28.4 | 1.8 |
| 2 1 2 | 4.6761 | 18.96 | 2 | 219.9 | 5.5 | 51.9 | 5.7 |
| 1 2 −2 | 4.3736 | 20.29 | 2 | 237.3 | 5.5 | 33.5 | 2.1 |
| 2 −1 1 | 4.3294 | 20.50 | 2 | 139.8 | 1.9 | 8.2 | 0.1 |
| 2 1 −2 | 4.1878 | 21.20 | 2 | 142.8 | 1.8 | 12.0 | 0.2 |
| 1 −2 2 | 3.9731 | 22.36 | 2 | 145.0 | 1.7 | 10.6 | 0.2 |
| 0 3 0 | 3.9491 | 22.50 | 2 | 133.3 | 1.4 | 33.7 | 1.7 |
| 1 2 −3 | 3.6455 | 24.40 | 2 | 216.8 | 3.2 | 29.5 | 1.1 |
| 2 0 −3 | 3.6178 | 24.59 | 2 | 477.6 | 15.1 | 104.5 | 14.0 |
| 2 3 0 | 3.5797 | 24.85 | 2 | 438.7 | 12.4 | 95.1 | 11.4 |
| 3 0 0 | 3.5339 | 25.18 | 2 | 293.2 | 5.4 | 46.6 | 2.7 |
| 1 2 4 | 3.5075 | 25.37 | 2 | 386.0 | 9.2 | 98.9 | 11.8 |
| 1 1 −4 | 3.4530 | 25.78 | 2 | 622.2 | 23.1 | 141.2 | 23.4 |
| 3 2 1 | 3.4085 | 26.12 | 2 | 655.4 | 25.0 | 148.7 | 25.3 |
| 0 3 3 | 3.3394 | 26.67 | 2 | 802.3 | 35.8 | 166.5 | 30.4 |
| 2 −2 2 | 3.2347 | 27.55 | 2 | 582.0 | 17.6 | 149.4 | 23.0 |
| 2 2 −3 | 3.2067 | 27.80 | 2 | 206.0 | 2.2 | 28.8 | 0.8 |
| 0 1 5 | 3.1503 | 28.31 | 2 | 175.8 | 1.5 | 33.2 | 1.1 |
| 1 1 5 | 3.1339 | 28.46 | 2 | 197.9 | 1.9 | 37.7 | 1.4 |
| 1 3 4 | 3.0322 | 29.43 | 2 | 245.1 | 2.7 | 38.2 | 1.3 |
| 2 1 −4 | 3.0106 | 29.65 | 2 | 202.1 | 1.8 | 39.6 | 1.4 |
| −2 2 3 | 2.9807 | 29.95 | 2 | 259.1 | 2.9 | 48.5 | 2.1 |
| 1 4 2 | 2.9672 | 30.09 | 2 | 268.2 | 3.1 | 50.5 | 2.2 |
| 0 3 4 | 2.9607 | 30.16 | 2 | 267.9 | 3.1 | 45.0 | 1.8 |
| −2 1 4 | 2.9397 | 30.38 | 2 | 199.4 | 1.7 | 33.2 | 0.9 |
| 0 2 5 | 2.9302 | 30.48 | 2 | 188.3 | 1.5 | 30.2 | 0.8 |
| −3 1 2 | 2.9269 | 30.52 | 2 | 1444.4 | 87.0 | 336.4 | 96.2 |
| 1 4 −1 | 2.9137 | 30.66 | 2 | 1478.5 | 90.3 | 344.5 | 100.0 |
| 2 1 5 | 2.8787 | 31.04 | 2 | 1381.2 | 76.7 | 335.6 | 92.7 |
| 2 3 4 | 2.8720 | 31.12 | 2 | 267.5 | 2.9 | 44.1 | 1.6 |
| 2 3 −3 | 2.7837 | 32.13 | 2 | 273.4 | 2.8 | 52.3 | 2.1 |
| 2 4 −1 | 2.7642 | 32.36 | 2 | 225.7 | 1.9 | 56.6 | 2.4 |
| 3 2 4 | 2.7602 | 32.41 | 2 | 303.9 | 3.4 | 62.9 | 3.0 |
| 0 2 −5 | 2.6810 | 33.39 | 2 | 433.0 | 6.4 | 100.3 | 7.2 |
| 4 1 2 | 2.6547 | 33.74 | 2 | 469.1 | 7.4 | 109.4 | 8.4 |
| 1 3 −4 | 2.6472 | 33.83 | 2 | 226.7 | 1.7 | 37.7 | 1.0 |
| 4 1 −1 | 2.6397 | 33.93 | 2 | 469.1 | 7.3 | 99.6 | 6.9 |
| 1 −4 1 | 2.6262 | 34.11 | 2 | 188.7 | 1.2 | 48.8 | 1.6 |
| −1 4 2 | 2.6184 | 34.22 | 2 | 268.9 | 2.4 | 79.0 | 4.3 |
| 1 0 6 | 2.6098 | 34.33 | 2 | 426.0 | 5.9 | 95.4 | 6.2 |
| 3 3 4 | 2.5691 | 34.90 | 2 | 285.4 | 2.5 | 48.9 | 1.6 |
| −2 3 3 | 2.5649 | 34.95 | 2 | 264.4 | 2.2 | 54.1 | 1.9 |
| 3 4 −1 | 2.4864 | 36.10 | 2 | 217.5 | 1.4 | 56.2 | 2.0 |
| 3 2 5 | 2.4830 | 36.15 | 2 | 262.9 | 2.0 | 46.2 | 1.3 |
| 4 −1 1 | 2.4570 | 36.54 | 2 | 258.0 | 1.9 | 45.0 | 1.2 |
| 0 5 1 | 2.3808 | 37.76 | 2 | 370.2 | 3.6 | 79.2 | 3.6 |
| 3 −3 0 | 2.3789 | 37.79 | 2 | 258.6 | 1.8 | 65.9 | 2.5 |
| −4 1 2 | 2.3293 | 38.62 | 2 | 220.8 | 1.2 | 60.6 | 2.0 |
| 4 0 −3 | 2.3049 | 39.05 | 2 | 347.5 | 2.9 | 93.8 | 4.7 |
| 2 4 5 | 2.3009 | 39.12 | 2 | 216.8 | 1.1 | 57.7 | 1.8 |
| 1 4 −4 | 2.2734 | 39.61 | 2 | 477.0 | 5.4 | 108.0 | 6.1 |
| 3 5 1 | 2.2373 | 40.28 | 2 | 210.2 | 1.0 | 70.5 | 2.5 |
| 1 2 7 | 2.2193 | 40.62 | 2 | 294.7 | 1.9 | 75.9 | 2.9 |
| −3 1 5 | 2.2122 | 40.76 | 2 | 278.4 | 1.7 | 85.8 | 3.7 |
| −4 2 1 | 2.2095 | 40.81 | 2 | 331.0 | 2.4 | 83.7 | 3.5 |
| 0 5 −2 | 2.2069 | 40.86 | 2 | 365.8 | 2.9 | 92.3 | 4.2 |
| 3 0 6 | 2.1934 | 41.12 | 2 | 243.2 | 1.3 | 72.3 | 2.6 |
| 2 5 −2 | 2.1917 | 41.15 | 2 | 255.1 | 1.4 | 68.0 | 2.3 |
| 4 1 5 | 2.1730 | 41.52 | 2 | 359.4 | 2.7 | 84.3 | 3.4 |
| 3 −3 3 | 2.1564 | 41.86 | 2 | 477.0 | 4.8 | 106.3 | 5.4 |
| 3 3 6 | 2.1365 | 42.27 | 2 | 251.2 | 1.3 | 68.8 | 2.2 |
| 4 3 −3 | 2.1358 | 42.28 | 2 | 1004.7 | 20.6 | 273.5 | 35.0 |
| 5 0 0 | 2.1203 | 42.61 | 2 | 471.3 | 4.5 | 108.1 | 5.4 |
| 0 3 −6 | 2.0966 | 43.11 | 2 | 215.0 | 0.9 | 60.5 | 1.7 |
| −1 2 7 | 2.0883 | 43.29 | 2 | 1114.4 | 24.0 | 290.0 | 37.8 |
| 3 5 4 | 2.0639 | 43.83 | 2 | 1157.3 | 25.2 | 304.9 | 40.9 |
| 2 −1 7 | 2.0384 | 44.41 | 2 | 273.4 | 1.4 | 63.9 | 1.8 |
| 1 −3 6 | 2.0321 | 44.55 | 2 | 1145.8 | 23.8 | 298.2 | 38.0 |
| 3 4 −4 | 2.0306 | 44.59 | 2 | 285.1 | 1.5 | 88.5 | 3.3 |
| 5 2 −2 | 2.0258 | 44.70 | 2 | 217.1 | 0.8 | 70.9 | 2.1 |
| 5 0 3 | 2.0182 | 44.87 | 2 | 1164.1 | 24.2 | 305.0 | 39.2 |
| −3 4 2 | 2.0028 | 45.24 | 2 | 409.6 | 2.9 | 97.3 | 3.9 |
| −2 5 1 | 2.0007 | 45.29 | 2 | 1039.2 | 18.9 | 289.8 | 34.9 |
| 0 1 8 | 1.9910 | 45.52 | 2 | 342.7 | 2.0 | 88.5 | 3.2 |
| −2 3 6 | 1.9837 | 45.70 | 2 | 339.9 | 2.0 | 90.0 | 3.3 |
| 4 4 5 | 1.9676 | 46.10 | 2 | 288.7 | 1.4 | 76.9 | 2.4 |
| 2 6 3 | 1.9649 | 46.16 | 2 | 360.3 | 2.2 | 99.1 | 3.9 |
| −2 2 7 | 1.9276 | 47.11 | 2 | 233.2 | 0.9 | 64.7 | 1.6 |
| 5 3 −3 | 1.8538 | 49.10 | 2 | 396.2 | 2.3 | 97.1 | 3.4 |
| 4 4 −4 | 1.8451 | 49.35 | 2 | 330.6 | 1.6 | 78.6 | 2.2 |
| 3 1 −7 | 1.8360 | 49.61 | 2 | 431.1 | 2.6 | 103.9 | 3.8 |
| 5 5 1 | 1.8127 | 50.29 | 2 | 490.1 | 3.3 | 121.9 | 5.2 |
| 4 0 −6 | 1.8089 | 50.41 | 2 | 213.0 | 0.6 | 72.4 | 1.8 |
| −2 1 8 | 1.8001 | 50.67 | 2 | 357.2 | 1.7 | 101.7 | 3.5 |
| 6 1 2 | 1.7983 | 50.73 | 2 | 279.5 | 1.1 | 81.8 | 2.3 |
| 4 6 0 | 1.7899 | 50.98 | 2 | 268.7 | 1.0 | 86.4 | 2.5 |
| 2 5 −5 | 1.7856 | 51.11 | 2 | 435.3 | 2.5 | 105.8 | 3.8 |
| 6 1 −1 | 1.7791 | 51.31 | 2 | 452.7 | 2.7 | 111.8 | 4.2 |
| 1 5 7 | 1.7733 | 51.49 | 2 | 362.2 | 1.7 | 92.3 | 2.8 |
| 1 0 9 | 1.7595 | 51.93 | 2 | 346.8 | 1.5 | 96.2 | 3.1 |
| 3 −3 6 | 1.7545 | 52.09 | 2 | 249.9 | 0.8 | 72.2 | 1.7 |
| 2 4 8 | 1.7538 | 52.11 | 2 | 309.3 | 1.2 | 94.7 | 2.9 |
| −3 4 5 | 1.7495 | 52.25 | 2 | 393.8 | 2.0 | 108.6 | 3.8 |
| 5 3 6 | 1.7418 | 52.50 | 2 | 397.1 | 2.0 | 111.3 | 4.0 |
| 1 7 2 | 1.7380 | 52.62 | 2 | 443.1 | 2.4 | 120.1 | 4.7 |
| 5 5 4 | 1.7297 | 52.89 | 2 | 283.3 | 1.0 | 77.9 | 1.9 |
| 2 2 −8 | 1.7265 | 53.00 | 2 | 946.7 | 11.0 | 251.8 | 20.2 |
| 6 2 4 | 1.7158 | 53.35 | 2 | 255.3 | 0.8 | 86.0 | 2.3 |
| 0 4 −7 | 1.7142 | 53.41 | 2 | 279.0 | 0.9 | 82.9 | 2.2 |
| 1 −6 3 | 1.7133 | 53.43 | 2 | 443.2 | 2.4 | 124.3 | 4.9 |
| 5 −3 0 | 1.7131 | 53.44 | 2 | 434.2 | 2.3 | 122.4 | 4.7 |
| 2 6 6 | 1.7130 | 53.45 | 2 | 240.9 | 0.7 | 77.3 | 1.9 |
| 4 −1 7 | 1.7079 | 53.62 | 2 | 495.7 | 2.9 | 130.3 | 5.3 |
| 6 4 2 | 1.7043 | 53.74 | 2 | 1005.7 | 12.0 | 270.8 | 22.9 |
| 5 5 −2 | 1.7003 | 53.88 | 2 | 262.6 | 0.8 | 74.4 | 1.7 |
| 4 3 −6 | 1.6981 | 53.95 | 2 | 406.9 | 1.9 | 114.4 | 4.1 |
| 0 6 6 | 1.6697 | 54.95 | 2 | 984.1 | 10.9 | 271.9 | 22.2 |
| 6 4 −1 | 1.6640 | 55.15 | 2 | 394.5 | 1.7 | 112.6 | 3.8 |
| −5 1 5 | 1.6612 | 55.25 | 2 | 300.7 | 1.0 | 72.7 | 1.6 |
| 5 4 −4 | 1.6603 | 55.28 | 2 | 363.6 | 1.5 | 92.4 | 2.5 |
| −1 5 7 | 1.6530 | 55.55 | 2 | 242.3 | 0.6 | 81.3 | 2.0 |
| 5 −2 5 | 1.6296 | 56.42 | 2 | 264.5 | 0.7 | 76.3 | 1.7 |
| 3 2 −8 | 1.6233 | 56.66 | 2 | 200.2 | 0.4 | 74.4 | 1.6 |
| 3 3 9 | 1.6222 | 56.70 | 2 | 338.3 | 1.2 | 88.8 | 2.3 |
| 4 −4 4 | 1.6173 | 56.89 | 2 | 1039.1 | 11.2 | 285.6 | 23.2 |
| 2 −4 7 | 1.5952 | 57.75 | 2 | 266.6 | 0.7 | 74.0 | 1.5 |
| 1 3 −9 | 1.5392 | 60.06 | 2 | 339.5 | 1.1 | 87.2 | 2.0 |
| −1 7 5 | 1.4954 | 62.01 | 2 | 292.6 | 0.7 | 79.2 | 1.6 |
| 6 2 7 | 1.4928 | 62.13 | 2 | 282.5 | 0.7 | 83.3 | 1.7 |
| −6 2 4 | 1.4635 | 63.52 | 2 | 789.1 | 5.1 | 226.0 | 12.3 |
| 2 8 −2 | 1.4569 | 63.84 | 2 | 827.2 | 5.5 | 239.6 | 13.7 |
| 4 2 10 | 1.4393 | 64.71 | 2 | 834.4 | 5.4 | 245.3 | 14.1 |
| 7 0 −3 | 1.4294 | 65.22 | 2 | 279.0 | 0.6 | 84.6 | 1.7 |
| 3 1 11 | 1.3913 | 67.24 | 2 | 240.4 | 0.4 | 85.7 | 1.6 |
| 7 2 −5 | 1.3434 | 69.97 | 2 | 553.9 | 2.0 | 175.6 | 6.5 |

### Limits

As a test, six supercells were drawn from the harmonic phonons' own distribution of displacements, with zero-point motion. This is the rms force that the harmonic constants miss in them, as a share of the whole, at the first of 100, 300 and 600 K where it passes 40%. The test's supercell is smaller than the phonons', and has harmonic constants of its own. A large share need not shift an element's mean frequency much.

| T (K) | All atoms of F3-1 | K | Br | Y | Ag | Au |
| --- | --- | --- | --- | --- | --- | --- |
| 300 | 34% | 43% | 34% | 27% | 61% | 43% |
| 600 | 47% | 66% | 43% | 39% | 66% | 82% |

Texture, absorption, anomalous scattering and diffuse scattering are left out. With the force constants interpolated between the supercell's own wave vectors, F3-1 has imaginary modes down to 0.06i THz, which are left out of any sum that meets them. At q = (−1/11, 1/11, −1/11) in the conventional cell's reciprocal axes, interpolation gives 0.06i THz, and a supercell that holds that wave vector gives 0.11 THz. So that mode is an artefact of the interpolation. In F3-1 47% of the rms force at 600 K isn't harmonic, so its values at that temperature and above are rough. For Ag in F3-1 61% of the rms force isn't harmonic at 300 K, so that element's motion is rough from there. No separate long-range electric term is added to the phonons, so the splitting of longitudinal from transverse optical modes is missing at Γ and rough near it.

## Local structure and the atoms' vibrations of polymorph F3-1

The phonons here are calculated in the learned interatomic potential that was used for the structure search.

Total scattering and X-ray absorption fine structure see distances between atoms, blurred by vibration. Neighbours tend to move together, so the blur is less than their separate motions would give. For two atoms joined by the unit vector d, the mean square relative displacement is σ² = d·U₁·d + d·U₂·d − 2⟨(d·u₁)(d·u₂)⟩, where U is an atom's own mean square displacement and the last term is summed over all the phonons with their phases.

### Polymorph F3-1

The phonons are the learned potential's, from a supercell of 1200 atoms and a mesh of 8×6×6 wave vectors. Distances are those of its static structure, with no thermal expansion.

#### Near contacts

Each row is a set of contacts that symmetry makes equal, in the first shell of its two elements. Two elements are listed if their shortest distance is within 1.25 times the larger of their nearest-neighbour distances. A shell ends at the widest gap in their distances that begins within 1.35 times the shortest. σ² is in Å². The last column is the share of the two atoms' separate motion at 300 K that their moving together removes.

| Pair | Length (Å) | In the primitive cell | σ² at 20 K | σ² at 100 K | σ² at 200 K | σ² at 300 K | σ² at 450 K | σ² at 600 K | Correlation |
| --- | --- | --- | --- | --- | --- | --- | --- | --- | --- |
| K–Br | 3.093 | 1 | 0.0044 | 0.0059 | 0.0096 | 0.0138 | 0.0203 | 0.0269 | 82% |
| K–Br | 3.124 | 1 | 0.0046 | 0.0064 | 0.0107 | 0.0154 | 0.0226 | 0.0300 | 84% |
| K–Br | 3.131 | 1 | 0.0046 | 0.0064 | 0.0108 | 0.0155 | 0.0229 | 0.0303 | 78% |
| K–Br | 3.133 | 1 | 0.0046 | 0.0065 | 0.0108 | 0.0156 | 0.0230 | 0.0305 | 85% |
| K–Br | 3.139 | 1 | 0.0045 | 0.0064 | 0.0106 | 0.0153 | 0.0226 | 0.0299 | 82% |
| K–Br | 3.150 | 1 | 0.0046 | 0.0065 | 0.0110 | 0.0158 | 0.0233 | 0.0309 | 79% |
| K–Br | 3.189 | 1 | 0.0054 | 0.0090 | 0.0158 | 0.0231 | 0.0342 | 0.0455 | 82% |
| K–Br | 3.220 | 1 | 0.0058 | 0.0102 | 0.0183 | 0.0268 | 0.0398 | 0.0529 | 78% |
| K–Br | 3.222 | 1 | 0.0060 | 0.0110 | 0.0198 | 0.0291 | 0.0432 | 0.0574 | 83% |
| K–Br | 3.300 | 1 | 0.0071 | 0.0149 | 0.0277 | 0.0409 | 0.0609 | 0.0810 | 73% |
| K–Br | 3.450 | 1 | 0.0096 | 0.0249 | 0.0475 | 0.0707 | 0.1056 | 0.1406 | 54% |
| K–Br | 3.483 | 1 | 0.0095 | 0.0243 | 0.0464 | 0.0690 | 0.1031 | 0.1373 | 48% |
| K–Ag | 3.806 | 1 | 0.0081 | 0.0216 | 0.0412 | 0.0612 | 0.0914 | 0.1216 | 39% |
| K–Ag | 3.916 | 1 | 0.0075 | 0.0189 | 0.0359 | 0.0533 | 0.0796 | 0.1059 | 28% |
| Y–Br | 2.690 | 1 | 0.0019 | 0.0022 | 0.0032 | 0.0044 | 0.0064 | 0.0084 | 93% |
| Y–Br | 2.693 | 1 | 0.0019 | 0.0022 | 0.0031 | 0.0043 | 0.0062 | 0.0081 | 92% |
| Y–Br | 2.714 | 1 | 0.0020 | 0.0023 | 0.0033 | 0.0046 | 0.0066 | 0.0087 | 91% |
| Y–Br | 2.714 | 1 | 0.0020 | 0.0023 | 0.0033 | 0.0046 | 0.0066 | 0.0087 | 91% |
| Y–Br | 2.715 | 1 | 0.0020 | 0.0023 | 0.0035 | 0.0048 | 0.0070 | 0.0092 | 91% |
| Y–Br | 2.745 | 1 | 0.0021 | 0.0025 | 0.0038 | 0.0053 | 0.0076 | 0.0100 | 90% |
| Y–Br | 2.746 | 1 | 0.0021 | 0.0025 | 0.0037 | 0.0052 | 0.0075 | 0.0099 | 90% |
| Y–Br | 2.748 | 1 | 0.0021 | 0.0025 | 0.0038 | 0.0052 | 0.0076 | 0.0100 | 90% |
| Y–Br | 2.754 | 1 | 0.0021 | 0.0025 | 0.0038 | 0.0054 | 0.0078 | 0.0103 | 90% |
| Y–Br | 2.756 | 1 | 0.0021 | 0.0025 | 0.0038 | 0.0053 | 0.0077 | 0.0102 | 89% |
| Y–Br | 2.758 | 1 | 0.0021 | 0.0025 | 0.0038 | 0.0053 | 0.0076 | 0.0101 | 89% |
| Y–Br | 2.759 | 1 | 0.0021 | 0.0025 | 0.0038 | 0.0053 | 0.0077 | 0.0101 | 88% |
| Y–Br | 2.763 | 1 | 0.0022 | 0.0026 | 0.0040 | 0.0056 | 0.0081 | 0.0106 | 90% |
| Y–Br | 2.764 | 1 | 0.0022 | 0.0026 | 0.0039 | 0.0055 | 0.0080 | 0.0105 | 89% |
| Y–Br | 2.765 | 1 | 0.0022 | 0.0026 | 0.0040 | 0.0056 | 0.0081 | 0.0107 | 90% |
| Y–Br | 2.765 | 1 | 0.0021 | 0.0025 | 0.0038 | 0.0053 | 0.0077 | 0.0102 | 88% |
| Y–Br | 2.766 | 1 | 0.0022 | 0.0026 | 0.0040 | 0.0056 | 0.0082 | 0.0108 | 90% |
| Y–Br | 2.769 | 1 | 0.0022 | 0.0026 | 0.0040 | 0.0055 | 0.0081 | 0.0106 | 88% |
| Y–Br | 2.769 | 1 | 0.0022 | 0.0027 | 0.0041 | 0.0058 | 0.0085 | 0.0112 | 89% |
| Y–Br | 2.772 | 1 | 0.0022 | 0.0026 | 0.0040 | 0.0056 | 0.0082 | 0.0108 | 90% |
| Y–Br | 2.773 | 1 | 0.0022 | 0.0026 | 0.0040 | 0.0057 | 0.0082 | 0.0109 | 89% |
| Y–Br | 2.776 | 1 | 0.0022 | 0.0027 | 0.0041 | 0.0058 | 0.0084 | 0.0111 | 89% |
| Y–Br | 2.779 | 1 | 0.0022 | 0.0027 | 0.0042 | 0.0059 | 0.0085 | 0.0112 | 89% |
| Y–Br | 2.780 | 1 | 0.0022 | 0.0027 | 0.0041 | 0.0057 | 0.0083 | 0.0110 | 88% |
| Y–Br | 2.781 | 1 | 0.0022 | 0.0027 | 0.0041 | 0.0058 | 0.0085 | 0.0112 | 90% |
| Y–Br | 2.782 | 1 | 0.0022 | 0.0027 | 0.0042 | 0.0059 | 0.0085 | 0.0112 | 87% |
| Y–Br | 2.782 | 1 | 0.0022 | 0.0027 | 0.0042 | 0.0059 | 0.0087 | 0.0114 | 89% |
| Y–Br | 2.784 | 1 | 0.0023 | 0.0028 | 0.0043 | 0.0061 | 0.0089 | 0.0117 | 89% |
| Y–Br | 2.785 | 1 | 0.0022 | 0.0027 | 0.0042 | 0.0059 | 0.0086 | 0.0114 | 88% |
| Y–Br | 2.785 | 1 | 0.0022 | 0.0027 | 0.0041 | 0.0058 | 0.0085 | 0.0112 | 88% |
| Y–Br | 2.787 | 1 | 0.0023 | 0.0028 | 0.0043 | 0.0060 | 0.0088 | 0.0116 | 90% |
| Y–Br | 2.787 | 1 | 0.0022 | 0.0027 | 0.0042 | 0.0058 | 0.0085 | 0.0112 | 87% |
| Y–Br | 2.788 | 1 | 0.0023 | 0.0028 | 0.0043 | 0.0061 | 0.0089 | 0.0117 | 90% |
| Y–Br | 2.788 | 1 | 0.0023 | 0.0027 | 0.0042 | 0.0060 | 0.0087 | 0.0115 | 89% |
| Y–Br | 2.790 | 1 | 0.0023 | 0.0028 | 0.0043 | 0.0061 | 0.0088 | 0.0116 | 88% |
| Y–Br | 2.791 | 1 | 0.0023 | 0.0028 | 0.0043 | 0.0061 | 0.0088 | 0.0117 | 88% |
| Y–Br | 2.792 | 1 | 0.0023 | 0.0028 | 0.0043 | 0.0061 | 0.0088 | 0.0116 | 89% |
| Y–Br | 2.795 | 1 | 0.0023 | 0.0028 | 0.0044 | 0.0062 | 0.0091 | 0.0119 | 88% |
| Y–Br | 2.796 | 1 | 0.0023 | 0.0028 | 0.0044 | 0.0062 | 0.0090 | 0.0119 | 86% |
| Y–Br | 2.796 | 1 | 0.0023 | 0.0028 | 0.0043 | 0.0061 | 0.0089 | 0.0118 | 88% |
| Y–Br | 2.798 | 1 | 0.0023 | 0.0028 | 0.0043 | 0.0060 | 0.0088 | 0.0116 | 88% |
| Y–Br | 2.799 | 1 | 0.0023 | 0.0028 | 0.0043 | 0.0061 | 0.0089 | 0.0118 | 88% |
| Y–Br | 2.800 | 1 | 0.0022 | 0.0027 | 0.0042 | 0.0059 | 0.0086 | 0.0113 | 90% |
| Y–Br | 2.800 | 1 | 0.0023 | 0.0029 | 0.0044 | 0.0063 | 0.0091 | 0.0121 | 88% |
| Y–Br | 2.800 | 1 | 0.0023 | 0.0028 | 0.0043 | 0.0061 | 0.0088 | 0.0116 | 87% |
| Y–Br | 2.801 | 1 | 0.0023 | 0.0029 | 0.0045 | 0.0064 | 0.0094 | 0.0124 | 88% |
| Y–Br | 2.801 | 1 | 0.0023 | 0.0028 | 0.0044 | 0.0062 | 0.0091 | 0.0120 | 89% |
| Y–Br | 2.804 | 1 | 0.0023 | 0.0029 | 0.0045 | 0.0064 | 0.0093 | 0.0122 | 89% |
| Y–Br | 2.806 | 1 | 0.0023 | 0.0028 | 0.0044 | 0.0062 | 0.0090 | 0.0119 | 88% |
| Y–Br | 2.808 | 1 | 0.0023 | 0.0028 | 0.0043 | 0.0061 | 0.0089 | 0.0117 | 90% |
| Y–Br | 2.808 | 1 | 0.0023 | 0.0029 | 0.0046 | 0.0064 | 0.0094 | 0.0124 | 89% |
| Y–Br | 2.809 | 1 | 0.0023 | 0.0029 | 0.0045 | 0.0064 | 0.0094 | 0.0124 | 88% |
| Y–Br | 2.813 | 1 | 0.0023 | 0.0029 | 0.0046 | 0.0065 | 0.0094 | 0.0124 | 87% |
| Y–Br | 2.814 | 1 | 0.0024 | 0.0030 | 0.0048 | 0.0068 | 0.0100 | 0.0131 | 88% |
| Y–Br | 2.814 | 1 | 0.0024 | 0.0029 | 0.0046 | 0.0066 | 0.0096 | 0.0126 | 88% |
| Y–Br | 2.814 | 1 | 0.0023 | 0.0029 | 0.0045 | 0.0064 | 0.0094 | 0.0124 | 87% |
| Y–Br | 2.815 | 1 | 0.0023 | 0.0029 | 0.0045 | 0.0064 | 0.0093 | 0.0123 | 87% |
| Y–Br | 2.819 | 1 | 0.0024 | 0.0031 | 0.0048 | 0.0069 | 0.0100 | 0.0133 | 87% |
| Y–Br | 2.828 | 1 | 0.0024 | 0.0030 | 0.0047 | 0.0066 | 0.0097 | 0.0127 | 88% |
| Y–Br | 2.828 | 1 | 0.0024 | 0.0031 | 0.0049 | 0.0069 | 0.0101 | 0.0134 | 86% |
| Y–Br | 2.828 | 1 | 0.0024 | 0.0031 | 0.0049 | 0.0070 | 0.0102 | 0.0135 | 88% |
| Y–Br | 2.829 | 1 | 0.0024 | 0.0030 | 0.0048 | 0.0068 | 0.0099 | 0.0131 | 86% |
| Y–Br | 2.830 | 1 | 0.0024 | 0.0031 | 0.0049 | 0.0069 | 0.0101 | 0.0134 | 86% |
| Y–Br | 2.830 | 1 | 0.0024 | 0.0030 | 0.0048 | 0.0068 | 0.0099 | 0.0131 | 87% |
| Y–Br | 2.838 | 1 | 0.0024 | 0.0031 | 0.0049 | 0.0069 | 0.0101 | 0.0134 | 85% |
| Y–Br | 2.839 | 1 | 0.0024 | 0.0031 | 0.0049 | 0.0069 | 0.0101 | 0.0133 | 88% |
| Y–Br | 2.843 | 1 | 0.0024 | 0.0031 | 0.0050 | 0.0071 | 0.0103 | 0.0136 | 85% |
| Y–Br | 2.851 | 1 | 0.0025 | 0.0032 | 0.0052 | 0.0074 | 0.0108 | 0.0143 | 85% |
| Y–Br | 2.856 | 1 | 0.0025 | 0.0032 | 0.0051 | 0.0073 | 0.0106 | 0.0140 | 84% |
| Y–Br | 2.857 | 1 | 0.0025 | 0.0033 | 0.0053 | 0.0076 | 0.0111 | 0.0147 | 85% |
| Y–Br | 2.869 | 1 | 0.0026 | 0.0035 | 0.0057 | 0.0082 | 0.0120 | 0.0159 | 84% |
| Y–Br | 2.880 | 1 | 0.0026 | 0.0035 | 0.0058 | 0.0082 | 0.0121 | 0.0160 | 86% |
| Ag–Br | 2.692 | 1 | 0.0032 | 0.0053 | 0.0093 | 0.0136 | 0.0202 | 0.0268 | 89% |
| Ag–Br | 2.700 | 1 | 0.0032 | 0.0053 | 0.0094 | 0.0137 | 0.0203 | 0.0269 | 89% |
| Ag–Br | 2.703 | 1 | 0.0032 | 0.0051 | 0.0090 | 0.0131 | 0.0194 | 0.0257 | 83% |
| Ag–Br | 2.741 | 1 | 0.0035 | 0.0062 | 0.0111 | 0.0162 | 0.0241 | 0.0321 | 84% |
| Ag–Br | 2.750 | 1 | 0.0037 | 0.0065 | 0.0118 | 0.0173 | 0.0257 | 0.0342 | 81% |
| Ag–Br | 2.779 | 1 | 0.0038 | 0.0071 | 0.0130 | 0.0192 | 0.0286 | 0.0380 | 80% |
| Ag–Br | 2.809 | 1 | 0.0043 | 0.0088 | 0.0164 | 0.0242 | 0.0360 | 0.0479 | 78% |
| Au–Br | 2.400 | 1 | 0.0013 | 0.0014 | 0.0020 | 0.0027 | 0.0039 | 0.0051 | 95% |
| Au–Br | 2.402 | 1 | 0.0013 | 0.0014 | 0.0020 | 0.0027 | 0.0038 | 0.0050 | 95% |
| Au–Br | 2.406 | 1 | 0.0013 | 0.0014 | 0.0020 | 0.0027 | 0.0039 | 0.0051 | 96% |
| Au–Br | 2.408 | 1 | 0.0013 | 0.0014 | 0.0020 | 0.0027 | 0.0039 | 0.0051 | 96% |
| Ag–Au | 2.818 | 1 | 0.0026 | 0.0046 | 0.0085 | 0.0125 | 0.0185 | 0.0246 | 87% |

Where a shell is narrow, a measurement sees its thermal σ² and the static variance of its lengths added together. By kind, and split at any gap of over 0.2 Å, these are:

| Pair | Contacts in the primitive cell | Mean length (Å) | Static variance (Å²) | Thermal σ² at 20 K (Å²) | At 300 K | Range of lengths (Å) | Range of σ² at 300 K |
| --- | --- | --- | --- | --- | --- | --- | --- |
| K–Br | 12 | 3.220 | 0.0151 | 0.0059 | 0.0293 | 3.093 to 3.483 | 0.0138 to 0.0707 |
| K–Ag | 2 | 3.861 | 0.0030 | 0.0078 | 0.0572 | 3.806 to 3.916 | 0.0533 to 0.0612 |
| Y–Br | 72 | 2.791 | 0.0014 | 0.0023 | 0.0061 | 2.690 to 2.880 | 0.0043 to 0.0082 |
| Ag–Br | 7 | 2.739 | 0.0017 | 0.0036 | 0.0168 | 2.692 to 2.809 | 0.0131 to 0.0242 |
| Au–Br | 4 | 2.404 | 0.0000 | 0.0013 | 0.0027 | 2.400 to 2.408 | 0.0027 to 0.0027 |
| Ag–Au | 1 | 2.818 | 0.0000 | 0.0026 | 0.0125 | 2.818 to 2.818 | 0.0125 to 0.0125 |

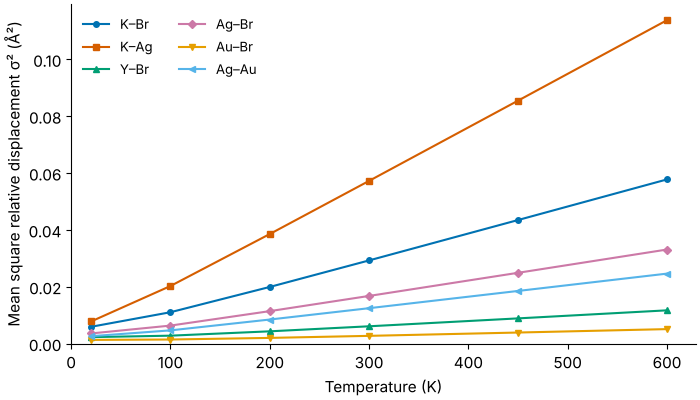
The mean σ² of each kind of near contact in F3-1. A stiff bond has a small value that rises slowly.

#### Pair distribution

Every pair within 13.5 Å adds a Gaussian of variance σ² at its distance. With ρᵢⱼ(r) the pairs of two elements per Å and per atom, each counted from both of its atoms, ρ the atoms per Å³ and w an element's weight, G(r) = Σ wᵢ·wⱼ·ρᵢⱼ(r)/(⟨w⟩²·r) − 4πr·ρ. Here ρ = 1/33.455. For X-rays w is taken as the atomic number, and for neutrons it is the natural element's scattering length in pymatgen's table. At 300 K, in 1/Å²:

| r (Å) | X-rays | neutrons |
| --- | --- | --- |
| 1.20 | −0.45 | −0.45 |
| 1.30 | −0.49 | −0.49 |
| 1.40 | −0.53 | −0.53 |
| 1.50 | −0.56 | −0.56 |
| 1.60 | −0.60 | −0.60 |
| 1.70 | −0.64 | −0.64 |
| 1.80 | −0.68 | −0.68 |
| 1.90 | −0.71 | −0.71 |
| 2.00 | −0.75 | −0.75 |
| 2.10 | −0.79 | −0.79 |
| 2.20 | −0.83 | −0.83 |
| 2.30 | −0.74 | −0.80 |
| 2.40 | −0.04 | −0.43 |
| 2.50 | −0.71 | −0.80 |
| 2.60 | −0.41 | −0.44 |
| 2.70 | 1.78 | 1.93 |
| 2.80 | 3.24 | 3.55 |
| 2.90 | 0.87 | 0.95 |
| 3.00 | −0.67 | −0.71 |
| 3.10 | −0.88 | −0.93 |
| 3.20 | −0.88 | −0.95 |
| 3.30 | −0.86 | −0.95 |
| 3.40 | −0.74 | −0.87 |
| 3.50 | −0.48 | −0.63 |
| 3.60 | 0.00 | −0.14 |
| 3.70 | 0.69 | 0.62 |
| 3.80 | 1.29 | 1.32 |
| 3.90 | 1.55 | 1.67 |
| 4.00 | 1.58 | 1.77 |
| 4.10 | 1.32 | 1.54 |
| 4.20 | 0.69 | 0.85 |
| 4.30 | 0.01 | 0.10 |
| 4.40 | −0.42 | −0.39 |
| 4.50 | −0.61 | −0.61 |
| 4.60 | −0.64 | −0.65 |
| 4.70 | −0.56 | −0.56 |
| 4.80 | −0.42 | −0.41 |
| 4.90 | −0.39 | −0.40 |
| 5.00 | −0.42 | −0.44 |
| 5.10 | −0.51 | −0.56 |
| 5.20 | −0.64 | −0.72 |
| 5.30 | −0.75 | −0.86 |
| 5.40 | −0.68 | −0.80 |
| 5.50 | −0.35 | −0.44 |
| 5.60 | −0.27 | −0.35 |
| 5.70 | −0.61 | −0.71 |
| 5.80 | −0.79 | −0.90 |
| 5.90 | −0.70 | −0.80 |
| 6.00 | −0.47 | −0.53 |
| 6.10 | −0.11 | −0.12 |
| 6.20 | 0.34 | 0.38 |
| 6.30 | 0.73 | 0.83 |
| 6.40 | 0.92 | 1.06 |
| 6.50 | 0.93 | 1.07 |
| 6.60 | 0.88 | 1.02 |
| 6.70 | 0.91 | 1.06 |
| 6.80 | 1.01 | 1.16 |
| 6.90 | 1.09 | 1.23 |
| 7.00 | 1.03 | 1.14 |
| 7.10 | 0.79 | 0.86 |
| 7.20 | 0.40 | 0.42 |
| 7.30 | −0.05 | −0.08 |
| 7.40 | −0.46 | −0.53 |
| 7.50 | −0.75 | −0.86 |
| 7.60 | −0.92 | −1.03 |
| 7.70 | −0.97 | −1.08 |
| 7.80 | −0.95 | −1.04 |
| 7.90 | −0.86 | −0.94 |
| 8.00 | −0.72 | −0.78 |

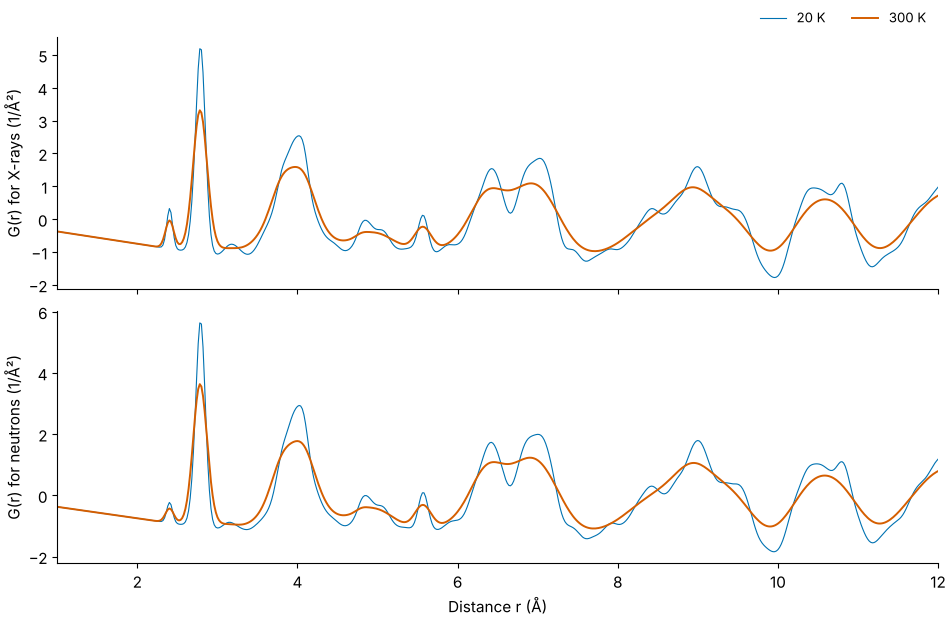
The reduced pair distribution function of F3-1 at 20 and 300 K, weighted for X-rays and for neutrons. The peaks' widths come from harmonic vibration alone, with no instrument's blur.

#### Kinetic energies and isotopes

An atom's kinetic energy K is half of its share of every mode's energy, and its mean force constant is its mass times its mean square angular frequency. K exceeds the classical 3kT/2 by an amount that, when hot, goes as the force constant over the mass, so among one element's sites the stiffest draws the heavy isotopes most. Modes too soft to count elsewhere are given their classical energy here. For a nominal isotope one unit heavier than the element's mean mass m, whether or not it has one, ln β = (K/kT − 3/2)/(m + 1), to first order in the mass. For the first site below at 300 K that is (40.062/25.852 − 1.5)/(39.10 + 1) = 1.24×10⁻³. Between two phases at equilibrium the difference of their 1000 ln β is the vibrational part of the fractionation, per thousand. In the heaviest elements the nucleus's size matters more.

| Element | Atoms | Nearest neighbour (Å) | K at 20 K (meV) | K at 300 K | K at 600 K | Force constant (N/m) | 1000 ln β at 300 K | At 600 K |
| --- | --- | --- | --- | --- | --- | --- | --- | --- |
| K | 1 | 3.124 | 11.426 | 40.062 | 78.202 | 40 | 1.24 | 0.31 |
| K | 1 | 3.093 | 11.219 | 40.030 | 78.186 | 39 | 1.21 | 0.30 |
| Br | 1 | 2.406 | 11.249 | 40.263 | 78.308 | 96 | 0.71 | 0.18 |
| Br | 1 | 2.693 | 9.012 | 39.708 | 78.025 | 60 | 0.44 | 0.11 |
| Br | 1 | 2.400 | 11.436 | 40.306 | 78.329 | 98 | 0.73 | 0.18 |
| Br | 1 | 2.408 | 11.041 | 40.225 | 78.288 | 93 | 0.69 | 0.17 |
| Br | 1 | 2.799 | 9.637 | 39.772 | 78.056 | 64 | 0.48 | 0.12 |
| Br | 1 | 2.779 | 10.475 | 39.854 | 78.098 | 69 | 0.51 | 0.13 |
| Br | 1 | 2.828 | 9.493 | 39.703 | 78.022 | 59 | 0.44 | 0.11 |
| Br | 1 | 2.776 | 9.832 | 39.808 | 78.075 | 66 | 0.49 | 0.12 |
| Br | 1 | 2.813 | 9.606 | 39.737 | 78.039 | 61 | 0.46 | 0.12 |
| Br | 1 | 2.788 | 9.803 | 39.800 | 78.071 | 65 | 0.49 | 0.12 |
| Br | 1 | 2.763 | 9.621 | 39.781 | 78.061 | 64 | 0.48 | 0.12 |
| Br | 1 | 2.782 | 10.241 | 39.887 | 78.115 | 71 | 0.53 | 0.13 |
| Br | 1 | 2.756 | 9.771 | 39.817 | 78.080 | 67 | 0.50 | 0.13 |
| Br | 1 | 2.772 | 9.755 | 39.820 | 78.081 | 67 | 0.50 | 0.13 |
| Br | 1 | 2.715 | 9.336 | 39.721 | 78.031 | 60 | 0.45 | 0.11 |
| Br | 1 | 2.714 | 9.260 | 39.712 | 78.026 | 60 | 0.45 | 0.11 |
| Br | 1 | 2.690 | 9.195 | 39.749 | 78.046 | 62 | 0.46 | 0.12 |
| Br | 1 | 2.748 | 9.521 | 39.725 | 78.033 | 61 | 0.45 | 0.11 |
| Br | 1 | 2.765 | 9.833 | 39.810 | 78.076 | 66 | 0.49 | 0.12 |
| Br | 1 | 2.759 | 9.927 | 39.840 | 78.091 | 68 | 0.51 | 0.13 |
| Br | 1 | 2.758 | 9.844 | 39.823 | 78.083 | 67 | 0.50 | 0.13 |
| Br | 1 | 2.787 | 9.567 | 39.772 | 78.057 | 64 | 0.48 | 0.12 |
| Br | 1 | 2.796 | 9.941 | 39.819 | 78.080 | 67 | 0.50 | 0.13 |
| Br | 1 | 2.784 | 9.892 | 39.822 | 78.082 | 67 | 0.50 | 0.13 |
| Br | 1 | 2.795 | 9.522 | 39.746 | 78.043 | 62 | 0.46 | 0.12 |
| Br | 1 | 2.815 | 10.495 | 39.879 | 78.110 | 70 | 0.53 | 0.13 |
| Br | 1 | 2.764 | 9.818 | 39.840 | 78.091 | 68 | 0.51 | 0.13 |
| Br | 1 | 2.769 | 9.635 | 39.791 | 78.066 | 65 | 0.48 | 0.12 |
| Br | 1 | 2.700 | 9.812 | 39.774 | 78.057 | 64 | 0.48 | 0.12 |
| Br | 1 | 2.402 | 11.297 | 40.274 | 78.313 | 96 | 0.72 | 0.18 |
| Br | 1 | 2.714 | 9.162 | 39.692 | 78.016 | 58 | 0.44 | 0.11 |
| Br | 1 | 2.692 | 9.260 | 39.691 | 78.015 | 58 | 0.44 | 0.11 |
| Br | 1 | 2.769 | 9.343 | 39.712 | 78.026 | 60 | 0.45 | 0.11 |
| Br | 1 | 2.814 | 10.372 | 39.847 | 78.094 | 68 | 0.51 | 0.13 |
| Br | 1 | 2.779 | 10.161 | 39.868 | 78.105 | 70 | 0.52 | 0.13 |
| Br | 1 | 2.746 | 9.841 | 39.816 | 78.079 | 66 | 0.50 | 0.13 |
| Br | 1 | 2.765 | 9.962 | 39.859 | 78.101 | 69 | 0.52 | 0.13 |
| Br | 1 | 2.754 | 9.407 | 39.734 | 78.038 | 61 | 0.46 | 0.12 |
| Br | 1 | 2.782 | 9.645 | 39.761 | 78.051 | 63 | 0.47 | 0.12 |
| Br | 1 | 2.790 | 9.778 | 39.791 | 78.066 | 65 | 0.48 | 0.12 |
| Br | 1 | 2.780 | 9.589 | 39.780 | 78.061 | 64 | 0.48 | 0.12 |
| Br | 1 | 2.773 | 9.750 | 39.814 | 78.078 | 66 | 0.50 | 0.12 |
| Y | 1 | 2.714 | 14.320 | 40.906 | 78.633 | 152 | 0.92 | 0.23 |
| Y | 1 | 2.714 | 14.195 | 40.872 | 78.616 | 150 | 0.90 | 0.23 |
| Y | 1 | 2.776 | 14.283 | 40.890 | 78.625 | 151 | 0.91 | 0.23 |
| Y | 1 | 2.756 | 14.239 | 40.885 | 78.623 | 151 | 0.91 | 0.23 |
| Y | 1 | 2.745 | 13.984 | 40.812 | 78.585 | 146 | 0.88 | 0.22 |
| Y | 1 | 2.759 | 13.777 | 40.760 | 78.559 | 142 | 0.85 | 0.22 |
| Y | 1 | 2.763 | 14.137 | 40.847 | 78.603 | 148 | 0.89 | 0.23 |
| Y | 1 | 2.769 | 14.197 | 40.867 | 78.613 | 150 | 0.90 | 0.23 |
| Y | 1 | 2.693 | 14.019 | 40.829 | 78.594 | 147 | 0.88 | 0.22 |
| Y | 1 | 2.690 | 14.285 | 40.912 | 78.637 | 153 | 0.92 | 0.23 |
| Y | 1 | 2.746 | 14.193 | 40.862 | 78.610 | 149 | 0.90 | 0.23 |
| Y | 1 | 2.754 | 14.171 | 40.853 | 78.606 | 149 | 0.89 | 0.23 |
| Ag | 1 | 2.703 | 6.079 | 39.174 | 77.755 | 34 | 0.14 | 0.04 |
| Ag | 1 | 2.692 | 6.582 | 39.251 | 77.794 | 41 | 0.17 | 0.04 |
| Au | 1 | 2.406 | 6.810 | 39.516 | 77.931 | 118 | 0.14 | 0.04 |
| Au | 1 | 2.400 | 7.469 | 39.603 | 77.975 | 131 | 0.16 | 0.04 |

### Limits

As a test, six supercells were drawn from the harmonic phonons' own distribution of displacements, with zero-point motion. This is the rms force that the harmonic constants miss in them, as a share of the whole, at the first of 100, 300 and 600 K where it passes 40%. The test's supercell is smaller than the phonons', and has harmonic constants of its own. A large share need not shift an element's mean frequency much.

| T (K) | All atoms of F3-1 | K | Br | Y | Ag | Au |
| --- | --- | --- | --- | --- | --- | --- |
| 300 | 34% | 43% | 34% | 27% | 61% | 43% |
| 600 | 47% | 66% | 43% | 39% | 66% | 82% |

The motion is harmonic, so the peaks are symmetric. These values have no error bar of their own. With the force constants interpolated between the supercell's own wave vectors, F3-1 has imaginary modes down to 0.06i THz, which are left out of any sum that meets them. At q = (−1/11, 1/11, −1/11) in the conventional cell's reciprocal axes, interpolation gives 0.06i THz, and a supercell that holds that wave vector gives 0.11 THz. So that mode is an artefact of the interpolation. In F3-1 47% of the rms force at 600 K isn't harmonic, so its values at that temperature and above are rough. For Ag in F3-1 61% of the rms force isn't harmonic at 300 K, so that element's motion is rough from there. No separate long-range electric term is added to the phonons, so the splitting of longitudinal from transverse optical modes is missing at Γ and rough near it.

## Optical properties of KY6AgAuBr21 in polymorph F3-1

It is one ordered structure, in space group P1.

#### Set-up

The cell has 60 atoms, and these vectors in Å, which fix the axes x, y and z and all fractional coordinates: a₁ = (10.8467, -0.0501, 0.0363); a₂ = (2.9511, 11.8082, 0.0326); a₃ = (1.4505, 1.6906, 15.7186). The ground state is that of r²SCAN+rVV10 in VASP, at 600 eV on a 2×2×1 mesh, with 520 valence electrons.

```
       N       E                     dE             d eps       ncg     rms          rms(c)
DAV:   1    -0.105402819968E+04   -0.10540E+04   -0.11681E+01  3270   0.102E+01    0.574E+00
DAV:   2    -0.105389299794E+04    0.13520E+00   -0.10731E+00  4245   0.378E+00    0.317E+00
DAV:   3    -0.105385634130E+04    0.36657E-01   -0.44728E-01  4245   0.210E+00    0.281E+00
DAV:   4    -0.105385842023E+04   -0.20789E-02   -0.51872E-02  4095   0.584E-01    0.280E+00
DAV:   5    -0.105385724714E+04    0.11731E-02   -0.18571E-02  3825   0.144E+00    0.168E+00
DAV:   6    -0.105386368421E+04   -0.64371E-02   -0.63228E-02  4200   0.122E+00    0.156E+00
DAV:   7    -0.105385397070E+04    0.97135E-02   -0.19392E-02  3975   0.142E+00    0.110E+00
DAV:   8    -0.105385419786E+04   -0.22716E-03   -0.18999E-02  4155   0.410E-01    0.602E-01
DAV:   9    -0.105385448531E+04   -0.28745E-03   -0.85575E-04  4485   0.131E-01    0.454E-01
DAV:  10    -0.105385426230E+04    0.22301E-03   -0.74933E-04  3465   0.277E-01    0.113E-01
DAV:  11    -0.105385436601E+04   -0.10371E-03   -0.17367E-03  4500   0.217E-01    0.141E-01
DAV:  12    -0.105385436632E+04   -0.30504E-06   -0.23047E-04  3585   0.483E-02    0.115E-01
DAV:  13    -0.105385433736E+04    0.28962E-04   -0.97355E-06  1725   0.349E-02    0.681E-02
DAV:  14    -0.105385430658E+04    0.30778E-04   -0.16389E-04  3390   0.898E-02    0.942E-03
DAV:  15    -0.105385431673E+04   -0.10153E-04   -0.55793E-05  2385   0.242E-02
   1 F= -.10538543E+04 E0= -.10538543E+04  d E =-.542269E-13
```

Its density was then held while many empty bands were found on other meshes. ε₂ is the sum of the squared dipoles of all the vertical transitions at each energy, broadened by Gaussians of 0.1 eV, since tetrahedra need too much memory in so large a cell. This treats electrons and holes as independent, so it has no excitons, no local fields and no transitions that need a phonon. These are the optical run's main settings.

```
ENCUT = 600
NBANDS = 804
ISMEAR = 0
SIGMA = 0.1
METAGGA = R2SCAN
LUSE_VDW = True
BPARAM = 11.95
CPARAM = 0.0093
ICHARG = 11
LOPTICS = True
OMEGAMAX = 120
NEDOS = 12001
CSHIFT = 1e-06
```

#### Convergence

On the 2×1×1 mesh VASP's real part begins with the static tensor:

```
  frequency dependent      REAL DIELECTRIC FUNCTION (independent particle, no local field effects) density-density
     E(ev)        X           Y           Z
    0.000000    3.755817    3.715846    3.761844
```

On the 3×2×2 mesh VASP's real part begins with the static tensor:

```
  frequency dependent      REAL DIELECTRIC FUNCTION (independent particle, no local field effects) density-density
     E(ev)        X           Y           Z
    0.000000    3.752300    3.701154    3.753994
```

| Mesh | Distinct points | Bands | Complete to (eV) | Least direct gap (eV) | ε₁(0) along x | Along y | Along z | Mean |
| --- | --- | --- | --- | --- | --- | --- | --- | --- |
| 2×1×1 | 2 | 840 | 24.09 | 3.187 | 3.756 | 3.716 | 3.762 | 3.744 |
| 3×2×2 | 8 | 840 | 23.96 | 3.117 | 3.752 | 3.701 | 3.754 | 3.736 |

A run is complete up to its top band's lowest level, measured from the valence top. VASP rounds the number of bands up to suit its processors, so two meshes can have unlike numbers. The finer mesh is the one used from here on. As a check, the static limit was also summed directly from the dipoles at the mesh's points, as ε = 1 + (8π e²/V) Σ w r²/ΔE, where r² is the squared dipole as a mean over x, y and z, with e² = 14.400 eV Å, V = 2014.51 Å³ and w each point's weight with its spins. That gives 3.736, against 3.736 from VASP. Up to 21 eV, where both runs are complete, this sum is 3.644 on the coarser mesh and 3.636 on the finer. The table shows how this sum and the oscillator strengths build up with the transitions' energy.

| Up to (eV) | ε₁(0) so far | Electrons' worth of strength |
| --- | --- | --- |
| 4 | 1.034 | 0.68 |
| 5 | 1.254 | 7.68 |
| 6 | 1.702 | 27.20 |
| 7 | 2.004 | 46.10 |
| 8 | 2.409 | 79.06 |
| 9 | 2.690 | 108.68 |
| 10 | 2.883 | 134.02 |
| 11 | 3.041 | 159.57 |
| 12 | 3.184 | 187.17 |
| 14 | 3.406 | 241.14 |
| 16 | 3.510 | 274.80 |
| 18 | 3.575 | 302.33 |
| 20 | 3.621 | 326.43 |
| 22 | 3.648 | 343.28 |
| 24 | 3.665 | 356.48 |
| 26 | 3.674 | 364.70 |
| 28 | 3.708 | 400.83 |
| 30 | 3.724 | 420.74 |
| all | 3.736 | 442.90 |

A complete set of bands would give about the cell's 520 electrons, so 77 are missing, all in transitions above 23.96 eV. One electron's strength at the energy ΔE adds (4π e² ħ²/mV)/ΔE² = 0.68 eV²/ΔE² to the static permittivity. So the permittivity here is too low, by at most 77 × 0.68/23.96² = 0.09, and by less as far as those transitions lie higher.

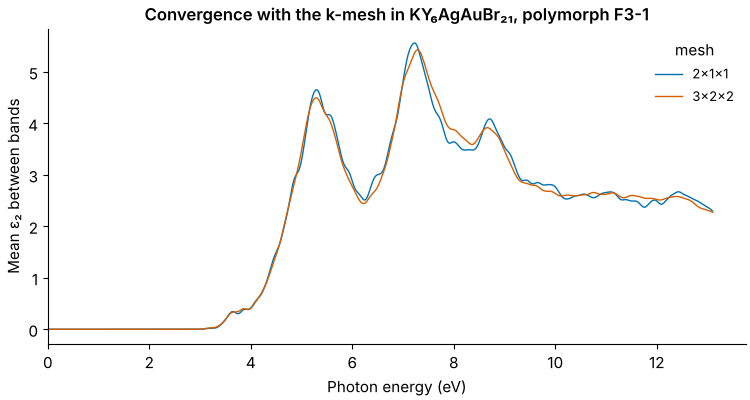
The mean ε₂ of transitions between bands on each k-mesh, as calculated, with no shift and no further smoothing.

#### The gap

The band edges were sought on the finer mesh and in a further run at the held density, at Γ and at the band edges' own points. These are VASP's levels in eV round the gap, where the edges and the least direct gap lie.

```
 k-point     2 :       0.5000    0.5000    0.5000
  band No.  band energies     occupation
    259      -0.1220      2.00000
    260       0.0701      2.00000
    261       3.2389      0.00000
    262       3.3055      0.00000
 k-point     1 :       0.0000    0.5000    0.5000
  band No.  band energies     occupation
    259      -0.1139      2.00000
    260       0.0669      2.00000
    261       3.1841      0.00000
    262       3.3490      0.00000
```

So r²SCAN+rVV10 has the valence top at (0.5, 0.5, 0.5) and the conduction bottom at (0, 0.5, 0.5), and its gap is 3.1841 − 0.0701 = 3.114 eV. The least direct gap is 3.117 eV, at (0, 0.5, 0.5).

A semilocal functional tends to make gaps too narrow, so the levels were calculated again in the hybrid HSE06. A gap needs fewer k-points than a spectrum does. It was run at 500 eV on a 2×1×1 mesh, with the band edges' own points added at no weight where the mesh lacks them. r²SCAN was run first with the same settings and no rVV10, to give the starting orbitals and a gap to compare with.

```
 k-point     3 :       0.5000    0.5000    0.5000
  band No.  band energies     occupation
    259      -0.1158      2.00000
    260       0.0759      2.00000
    261       3.2651      0.00000
    262       3.3331      0.00000
 k-point     4 :       0.0000    0.5000    0.5000
  band No.  band energies     occupation
    259      -0.1080      2.00000
    260       0.0728      2.00000
    261       3.2138      0.00000
    262       3.3759      0.00000
```

Its gap is 3.2138 − 0.0759 = 3.138 eV, and its least direct gap among these few points 3.141 eV. The hybrid then took these settings and cycles.

```
ENCUT = 500
NBANDS = 320
GGA = PE
LHFCALC = True
HFSCREEN = 0.20787
PRECFOCK = Fast
```

```
       N       E                     dE             d eps       ncg     rms          rms(c)
DAV:   1    -0.301263114410E+03   -0.30126E+03   -0.77430E+00  3376   0.126E+01    0.747E+00
DAV:   2    -0.301370437467E+03   -0.10732E+00   -0.80312E-01  4032   0.227E+00    0.618E+00
DAV:   3    -0.301365947518E+03    0.44899E-02   -0.42514E-02  4608   0.881E-01    0.459E+00
DAV:   4    -0.301358956765E+03    0.69908E-02   -0.13981E-02  3664   0.700E-01    0.325E+00
DAV:   5    -0.301357350071E+03    0.16067E-02   -0.10188E-02  2800   0.421E-01    0.238E+00
DAV:   6    -0.301357396243E+03   -0.46171E-04   -0.70666E-03  2736   0.279E-01    0.177E+00
DAV:   7    -0.301357598427E+03   -0.20218E-03   -0.23431E-03  1952   0.205E-01
   1 F= -.30135760E+03 E0= -.30135760E+03  d E =-.774332-100
```

These are its levels at every point that was run.

```
 k-point     1 :       0.0000    0.0000    0.0000
  band No.  band energies     occupation
    259      -0.6637      2.00000
    260      -0.5136      2.00000
    261       3.5813      0.00000
    262       3.6691      0.00000
 k-point     2 :       0.5000    0.0000    0.0000
  band No.  band energies     occupation
    259      -0.6491      2.00000
    260      -0.5133      2.00000
    261       3.5928      0.00000
    262       3.6248      0.00000
 k-point     3 :       0.5000    0.5000    0.5000
  band No.  band energies     occupation
    259      -0.6514      2.00000
    260      -0.5057      2.00000
    261       3.5599      0.00000
    262       3.6053      0.00000
 k-point     4 :       0.0000    0.5000    0.5000
  band No.  band energies     occupation
    259      -0.6640      2.00000
    260      -0.5110      2.00000
    261       3.4786      0.00000
    262       3.6895      0.00000
```

The valence top lies at (0.5, 0.5, 0.5) and the conduction bottom at (0, 0.5, 0.5), so the gap is 3.4786 − (-0.5057) = 3.984 eV. Among these points the least direct gap is 3.990 eV, at (0, 0.5, 0.5). At the same settings the hybrid thus changes the gap by +0.846 eV. Those settings, with no rVV10, a lower cutoff and fewer points, take the gap from r²SCAN+rVV10's 3.114 to 3.138 eV, which no error bar here covers. Against the gap of the spectrum's own bands, HSE06's lies 3.9843 − 3.1140 = 0.8703 eV higher. Moving all their empty levels up by that puts their least direct gap at 3.117 + 0.870 = 3.99 eV.

For an error bar both were run again on a 1×1×1 mesh. First r²SCAN, then HSE06:

```
 k-point     2 :       0.5000    0.5000    0.5000
  band No.  band energies     occupation
    259      -0.1125      2.00000
    260       0.0791      2.00000
    261       3.2654      0.00000
    262       3.3324      0.00000
 k-point     3 :       0.0000    0.5000    0.5000
  band No.  band energies     occupation
    259      -0.1044      2.00000
    260       0.0760      2.00000
    261       3.2141      0.00000
    262       3.3756      0.00000
```

```
 k-point     2 :       0.5000    0.5000    0.5000
  band No.  band energies     occupation
    259      -0.6498      2.00000
    260      -0.5045      2.00000
    261       3.5591      0.00000
    262       3.6053      0.00000
 k-point     3 :       0.0000    0.5000    0.5000
  band No.  band energies     occupation
    259      -0.6656      2.00000
    260      -0.5133      2.00000
    261       3.4805      0.00000
    262       3.6909      0.00000
```

Here the gaps are 3.2141 − 0.0791 = 3.135 eV and 3.4805 − (-0.5045) = 3.985 eV, so the hybrid's change is +0.850 eV. HSE06's gaps on the two meshes differ by |3.9843 − 3.9850| = 0.0007 eV.

Heavy atoms' orbitals make up part of the band edges, so r²SCAN was also run with spinors and spin–orbit coupling, self-consistently on a 1×1×1 mesh with the band edges' own points added. Without the coupling it gave edges that are already printed above. These are the edges with it, where each level holds one electron.

```
 k-point     2 :       0.5000    0.5000    0.5000
  band No.  band energies     occupation
    517      -0.0758      1.00000
    518      -0.0758      1.00000
    519       0.1006      1.00000
    520       0.1006      1.00000
    521       3.2658      0.00000
    522       3.2658      0.00000
    523       3.3343      0.00000
    524       3.3343      0.00000
 k-point     3 :       0.0000    0.5000    0.5000
  band No.  band energies     occupation
    517      -0.0738      1.00000
    518      -0.0738      1.00000
    519       0.0974      1.00000
    520       0.0974      1.00000
    521       3.2141      0.00000
    522       3.2141      0.00000
    523       3.3755      0.00000
    524       3.3755      0.00000
```

The gap goes from 3.2141 − 0.0791 = 3.135 eV to 3.2141 − 0.1006 = 3.114 eV, a change of -0.021 eV. Added to HSE06's gap, that gives 3.96 eV. The spectrum below leaves the coupling out.

#### Which transitions are allowed

A transition's oscillator strength along an axis is f = ΔE |r|² / (ħ²/2m), with r the dipole between its two states, read from VASP's file WAVEDER. It is added up over degenerate levels, for one spin. ħ²/2m is 3.810 eV Å². Here and below, physical constants are CODATA's. V1 is the highest filled band and C1 the lowest empty one. Here a transition counts as allowed if f reaches 0.05 along some axis, as forbidden if it stays under 0.001, and as weak in between. These are the lowest at the points of the further run, among those from at most the 11 highest filled bands to at most the 7 lowest empty ones, with r²SCAN+rVV10's own energies.

At (0, 0.5, 0.5):

| ΔE (eV) | From | To | r² along x, y, z (Å²) | f along x | f along y | f along z | Kind |
| --- | --- | --- | --- | --- | --- | --- | --- |
| 3.117 | V1 (Ag d 48% and Br p 47%) | C1 (Y d 71% and Br p 12%) | 0.0008, 0.0166, 0.0049 | 0.0007 | 0.0136 | 0.0040 | weak |
| 3.282 | V1 (Ag d 48% and Br p 47%) | C2 (Y d 52% and Br p 20%) | 0.0001, 0.0036, 0.0044 | 0.0001 | 0.0031 | 0.0038 | weak |
| 3.298 | V2 (Br p 50% and Ag d 45%) | C1 (Y d 71% and Br p 12%) | 0.0000, 0.0086, 0.0001 | 0.0000 | 0.0074 | 0.0001 | weak |
| 3.338 | V1 (Ag d 48% and Br p 47%) | C3 (Y d 82%) | 0.0072, 0.0013, 0.0009 | 0.0063 | 0.0011 | 0.0008 | weak |
| 3.373 | V1 (Ag d 48% and Br p 47%) | C4 (Y d 81%) | 0.0106, 0.0001, 0.0055 | 0.0094 | 0.0001 | 0.0048 | weak |
| 3.400 | V1 (Ag d 48% and Br p 47%) | C5 (Y d 73% and Br p 13%) | 0.0014, 0.0072, 0.0000 | 0.0012 | 0.0064 | 0.0000 | weak |
| 3.416 | V1 (Ag d 48% and Br p 47%) | C6 (Y d 79% and Br p 11%) | 0.0006, 0.0010, 0.0002 | 0.0005 | 0.0009 | 0.0002 | forbidden |
| 3.421 | V3 (Au d 39%, Br p 36% and Ag d 17%) | C1 (Y d 71% and Br p 12%) | 0.0004, 0.0402, 0.0025 | 0.0004 | 0.0361 | 0.0023 | weak |
| 3.452 | V1 (Ag d 48% and Br p 47%) | C7 (Y d 71% and Br p 14%) | 0.0006, 0.0027, 0.0012 | 0.0005 | 0.0025 | 0.0011 | weak |
| 3.463 | V2 (Br p 50% and Ag d 45%) | C2 (Y d 52% and Br p 20%) | 0.0030, 0.0021, 0.0020 | 0.0027 | 0.0019 | 0.0019 | weak |
| 3.519 | V2 (Br p 50% and Ag d 45%) | C3 (Y d 82%) | 0.0000, 0.0028, 0.0017 | 0.0000 | 0.0026 | 0.0016 | weak |
| 3.553 | V2 (Br p 50% and Ag d 45%) | C4 (Y d 81%) | 0.0016, 0.0093, 0.0061 | 0.0015 | 0.0086 | 0.0057 | weak |

At (0.5, 0.5, 0.5):

| ΔE (eV) | From | To | r² along x, y, z (Å²) | f along x | f along y | f along z | Kind |
| --- | --- | --- | --- | --- | --- | --- | --- |
| 3.169 | V1 (Br p 48% and Ag d 48%) | C1 (Y d 55% and Br p 18%) | 0.0075, 0.0056, 0.0003 | 0.0062 | 0.0047 | 0.0002 | weak |
| 3.235 | V1 (Br p 48% and Ag d 48%) | C2 (Y d 73% and Br p 12%) | 0.0000, 0.0001, 0.0026 | 0.0000 | 0.0001 | 0.0022 | weak |
| 3.260 | V1 (Br p 48% and Ag d 48%) | C3 (Y d 72% and Br p 12%) | 0.0006, 0.0001, 0.0026 | 0.0005 | 0.0001 | 0.0022 | weak |
| 3.335 | V1 (Br p 48% and Ag d 48%) | C4 (Y d 78% and Br p 11%) | 0.0000, 0.0006, 0.0049 | 0.0000 | 0.0005 | 0.0043 | weak |
| 3.361 | V2 (Br p 49% and Ag d 43%) | C1 (Y d 55% and Br p 18%) | 0.0020, 0.0001, 0.0022 | 0.0018 | 0.0001 | 0.0019 | weak |
| 3.365 | V1 (Br p 48% and Ag d 48%) | C5 (Y d 83%) | 0.0005, 0.0038, 0.0035 | 0.0004 | 0.0033 | 0.0031 | weak |
| 3.407 | V1 (Br p 48% and Ag d 48%) | C6 (Y d 78% and Br p 11%) | 0.0136, 0.0092, 0.0151 | 0.0122 | 0.0083 | 0.0135 | weak |
| 3.427 | V2 (Br p 49% and Ag d 43%) | C2 (Y d 73% and Br p 12%) | 0.0047, 0.0096, 0.0002 | 0.0043 | 0.0086 | 0.0002 | weak |
| 3.434 | V1 (Br p 48% and Ag d 48%) | C7 (Y d 81% and Br p 11%) | 0.0021, 0.0015, 0.0003 | 0.0019 | 0.0014 | 0.0002 | weak |
| 3.452 | V2 (Br p 49% and Ag d 43%) | C3 (Y d 72% and Br p 12%) | 0.0010, 0.0080, 0.0000 | 0.0009 | 0.0073 | 0.0000 | weak |
| 3.464 | V3 (Br p 38%, Au d 36% and Ag d 18%) | C1 (Y d 55% and Br p 18%) | 0.0062, 0.0158, 0.0017 | 0.0057 | 0.0143 | 0.0016 | weak |
| 3.527 | V2 (Br p 49% and Ag d 43%) | C4 (Y d 78% and Br p 11%) | 0.0001, 0.0001, 0.0002 | 0.0001 | 0.0001 | 0.0002 | forbidden |

At Γ:

| ΔE (eV) | From | To | r² along x, y, z (Å²) | f along x | f along y | f along z | Kind |
| --- | --- | --- | --- | --- | --- | --- | --- |
| 3.188 | V1 (Br p 48% and Ag d 48%) | C1 (Y d 42%, Br p 22% and Au d 11%) | 0.0012, 0.0041, 0.0142 | 0.0010 | 0.0034 | 0.0119 | weak |
| 3.298 | V1 (Br p 48% and Ag d 48%) | C2 (Y d 79%) | 0.0002, 0.0001, 0.0002 | 0.0002 | 0.0001 | 0.0002 | forbidden |
| 3.319 | V1 (Br p 48% and Ag d 48%) | C3 (Y d 60% and Br p 16%) | 0.0029, 0.0001, 0.0000 | 0.0026 | 0.0001 | 0.0000 | weak |
| 3.365 | V2 (Br p 50% and Ag d 45%) | C1 (Y d 42%, Br p 22% and Au d 11%) | 0.0000, 0.0001, 0.0001 | 0.0000 | 0.0001 | 0.0001 | forbidden |
| 3.383 | V1 (Br p 48% and Ag d 48%) | C4 (Y d 81%) | 0.0011, 0.0000, 0.0022 | 0.0010 | 0.0000 | 0.0019 | weak |
| 3.444 | V1 (Br p 48% and Ag d 48%) | C5 (Y d 82% and Br p 11%) | 0.0091, 0.0014, 0.0038 | 0.0082 | 0.0013 | 0.0035 | weak |
| 3.466 | V1 (Br p 48% and Ag d 48%) | C6 (Y d 83% and Br p 11%) | 0.0007, 0.0022, 0.0000 | 0.0006 | 0.0020 | 0.0000 | weak |
| 3.474 | V2 (Br p 50% and Ag d 45%) | C2 (Y d 79%) | 0.0008, 0.0125, 0.0028 | 0.0007 | 0.0114 | 0.0025 | weak |
| 3.489 | V3 (Br p 38%, Au d 38% and Ag d 16%) | C1 (Y d 42%, Br p 22% and Au d 11%) | 0.0029, 0.0014, 0.0032 | 0.0027 | 0.0013 | 0.0030 | weak |
| 3.490 | V1 (Br p 48% and Ag d 48%) | C7 (Y d 81% and Br p 11%) | 0.0030, 0.0011, 0.0025 | 0.0028 | 0.0010 | 0.0022 | weak |
| 3.495 | V2 (Br p 50% and Ag d 45%) | C3 (Y d 60% and Br p 16%) | 0.0005, 0.0161, 0.0033 | 0.0004 | 0.0148 | 0.0031 | weak |
| 3.559 | V2 (Br p 50% and Ag d 45%) | C4 (Y d 81%) | 0.0015, 0.0005, 0.0003 | 0.0014 | 0.0005 | 0.0003 | weak |

The lowest transition, at (0, 0.5, 0.5), goes from Ag d 48% and Br p 47% to Y d 71% and Br p 12%. It is weak, with f = 0.014 along y. The lowest allowed one at the points listed lies 0.414 eV higher, at (0.5, 0.5, 0.5).

#### The spectrum

These are rows of VASP's imaginary part, every 0.1 eV and then every 0.5, on the 3×2×2 mesh, from just under the gap, before any shift.

```
  frequency dependent IMAGINARY DIELECTRIC FUNCTION (independent particle, no local field effects) density-density
     E(ev)      X         Y         Z
    2.900000    0.000021    0.000071    0.000026
    3.000000    0.001160    0.002816    0.001269
    3.100000    0.010492    0.018236    0.012552
    3.200000    0.020707    0.026370    0.031096
    3.300000    0.033005    0.040123    0.041501
    3.400000    0.067521    0.123450    0.075717
    3.500000    0.097806    0.300318    0.169545
    3.600000    0.120100    0.501254    0.308386
    3.700000    0.141015    0.554163    0.328387
    3.800000    0.191379    0.600081    0.327797
    3.900000    0.244806    0.580549    0.349591
    4.000000    0.311864    0.484206    0.419931
    4.100000    0.477547    0.542637    0.589539
    4.200000    0.694322    0.681843    0.672675
    4.300000    0.947439    0.837539    0.861420
    4.400000    1.209604    1.053863    1.220469
    4.500000    1.394274    1.326566    1.613012
    4.600000    1.683300    1.693645    1.970797
    4.700000    1.996975    2.196301    2.429352
    4.800000    2.448457    2.550356    2.777580
    4.900000    3.006419    2.889080    3.130932
    5.000000    3.618378    3.259073    3.555518
    5.100000    4.216315    3.714854    4.081813
    5.200000    4.555315    4.084096    4.533423
    5.300000    4.698797    4.275889    4.519932
    5.400000    4.523257    4.191435    4.263024
    5.500000    4.333888    3.976197    4.101374
    5.600000    4.203361    3.722369    3.890695
    5.700000    3.820871    3.351761    3.618471
    5.800000    3.426832    2.954574    3.328785
    5.900000    3.233054    2.575500    3.123367
    6.000000    3.144866    2.344016    2.848505
    6.100000    2.950522    2.204470    2.582971
    6.200000    2.689757    2.195048    2.450245
    6.300000    2.619535    2.451421    2.446619
    6.400000    2.782904    2.563835    2.566084
    6.500000    2.863809    2.721620    2.721563
    6.600000    2.998990    3.058148    2.974532
    6.700000    3.345036    3.371500    3.254995
    6.800000    3.693961    3.836479    3.720833
    6.900000    4.274922    4.217079    4.309466
    7.000000    4.901264    4.597896    4.826227
    7.100000    5.286095    4.833834    5.085719
    7.200000    5.561891    4.947892    5.420871
    7.300000    5.609622    5.074794    5.578275
    7.400000    5.292749    4.921018    5.483013
    7.500000    4.912452    4.667102    5.109999
    7.600000    4.649810    4.581453    4.668747
    7.700000    4.448541    4.457869    4.320664
    7.800000    4.255561    4.101119    3.997195
    7.900000    4.077471    3.909183    3.803564
    8.000000    3.946416    3.936534    3.766126
    8.100000    3.748291    3.923516    3.713777
    8.200000    3.695270    3.876489    3.533052
    8.300000    3.662840    3.766340    3.431012
    8.400000    3.531730    3.745205    3.547296
    8.500000    3.595438    3.778324    3.867239
    8.600000    3.917025    3.693421    4.051583
    8.700000    3.962373    3.632682    4.119213
    8.800000    3.740129    3.628107    4.089051
    8.900000    3.538050    3.603334    3.939980
    9.000000    3.363031    3.419892    3.634131
    9.100000    3.141102    3.244085    3.357594
    9.200000    3.000425    2.993973    3.092736
    9.300000    2.905903    2.862980    2.879672
    9.400000    2.823574    2.848725    2.849468
    9.500000    2.755258    2.775986    2.906328
    9.600000    2.720487    2.799900    2.867814
    9.700000    2.687290    2.769220    2.750035
    9.800000    2.683170    2.686782    2.684500
    9.900000    2.699297    2.652899    2.692429
   10.000000    2.644690    2.616009    2.646775
   10.100000    2.608887    2.603008    2.564658
   10.200000    2.634579    2.574803    2.607429
   10.300000    2.630282    2.545680    2.628378
   10.400000    2.609594    2.561185    2.614991
   10.500000    2.644944    2.606084    2.572715
   10.600000    2.659206    2.649330    2.532379
   10.700000    2.669766    2.721633    2.543980
   10.800000    2.624374    2.752291    2.559749
   10.900000    2.542906    2.765608    2.546236
   11.000000    2.518384    2.770623    2.579054
   11.100000    2.583779    2.766587    2.591397
   11.200000    2.556506    2.741529    2.588993
   11.300000    2.501578    2.656041    2.541347
   11.400000    2.536978    2.623436    2.530197
   11.500000    2.609119    2.633865    2.551036
   11.600000    2.624933    2.629425    2.511783
   11.700000    2.569136    2.681680    2.450690
   11.800000    2.521998    2.661586    2.440620
   11.900000    2.491561    2.647318    2.487253
   12.000000    2.464789    2.615073    2.486985
   12.100000    2.458787    2.621483    2.476831
   12.200000    2.530398    2.625480    2.485093
   12.300000    2.571164    2.651079    2.488034
   12.400000    2.548093    2.677140    2.515440
   12.500000    2.529089    2.633708    2.518660
   12.600000    2.522262    2.581120    2.470661
   12.700000    2.460951    2.557947    2.404051
   12.800000    2.324343    2.497415    2.353304
   12.900000    2.284406    2.395293    2.347750
   13.000000    2.285381    2.313667    2.337787
   13.100000    2.233606    2.304294    2.288631
   13.500000    1.982944    1.934394    2.053867
   14.000000    1.686032    1.614832    1.667307
   14.500000    1.388300    1.348817    1.351223
   15.000000    1.145123    1.176838    1.172632
   15.500000    1.021940    1.012365    1.031326
   16.000000    0.967692    0.950026    0.959047
   16.500000    0.910112    0.926227    0.908382
   17.000000    0.841411    0.868621    0.887587
   17.500000    0.824928    0.793013    0.837402
   18.000000    0.838123    0.817544    0.825985
   18.500000    0.768165    0.762967    0.783731
   19.000000    0.648618    0.672758    0.687220
   19.500000    0.589671    0.637758    0.601032
   20.000000    0.525094    0.549349    0.506408
   20.500000    0.463218    0.495651    0.452928
   21.000000    0.430906    0.464675    0.421034
   21.500000    0.367702    0.388169    0.402318
   22.000000    0.360506    0.363608    0.359762
   22.500000    0.322750    0.340624    0.346337
   23.000000    0.301227    0.312438    0.309769
   23.500000    0.280871    0.286478    0.286379
```

Every transition under 30 eV was moved up by the 0.870 eV that brings the gap to HSE06's, with its dipole kept, and ε₁ was found again. That takes the mean static permittivity from 3.74 to 3.46, with principal values from 3.41 to 3.50.

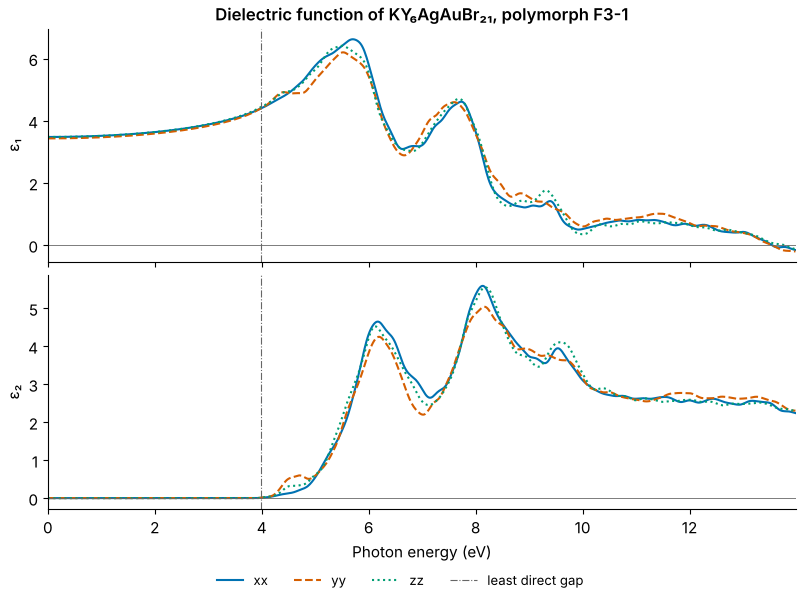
The real (top) and imaginary (bottom) diagonal parts of the dielectric tensor from independent transitions in r²SCAN+rVV10, moved up by 0.87 eV to HSE06's gap, smoothed by 0.05 eV.

The table gives the tensor that results, in the axes above, each value as a mean over 0.02 eV. The complex index is n + ik = √ε, the absorption coefficient is α = 4πk/λ, and the reflectance face on is |(√ε − 1)/(√ε + 1)|². In the table n, k and α are those of the mean of the tensor's diagonal, and R is the mean over its three principal polarisations.

| Energy (eV) | ε₁ xx | ε₁ yy | ε₁ zz | ε₁ xy | ε₁ xz | ε₁ yz | ε₂ xx | ε₂ yy | ε₂ zz | ε₂ xy | ε₂ xz | ε₂ yz | n | k | α (1/µm) | R (%) |
| --- | --- | --- | --- | --- | --- | --- | --- | --- | --- | --- | --- | --- | --- | --- | --- | --- |
| 0.0 | 3.48 | 3.43 | 3.48 | 0.04 | -0.01 | 0.01 | 0.00 | 0.00 | 0.00 | 0.00 | 0.00 | 0.00 | 1.861 | 0.000 | 0.00 | 9.1 |
| 0.5 | 3.49 | 3.44 | 3.49 | 0.04 | -0.01 | 0.01 | 0.00 | 0.00 | 0.00 | 0.00 | 0.00 | 0.00 | 1.863 | 0.000 | 0.00 | 9.1 |
| 1.0 | 3.51 | 3.47 | 3.51 | 0.04 | -0.01 | 0.01 | 0.00 | 0.00 | 0.00 | 0.00 | 0.00 | 0.00 | 1.870 | 0.000 | 0.00 | 9.2 |
| 1.5 | 3.56 | 3.51 | 3.56 | 0.04 | -0.01 | 0.01 | 0.00 | 0.00 | 0.00 | 0.00 | 0.00 | 0.00 | 1.883 | 0.000 | 0.00 | 9.4 |
| 2.0 | 3.63 | 3.59 | 3.64 | 0.04 | -0.01 | 0.02 | 0.00 | 0.00 | 0.00 | 0.00 | 0.00 | 0.00 | 1.902 | 0.000 | 0.00 | 9.7 |
| 2.5 | 3.74 | 3.69 | 3.74 | 0.05 | -0.01 | 0.02 | 0.00 | 0.00 | 0.00 | 0.00 | 0.00 | 0.00 | 1.929 | 0.000 | 0.00 | 10.1 |
| 3.0 | 3.88 | 3.83 | 3.89 | 0.06 | -0.02 | 0.03 | 0.00 | 0.00 | 0.00 | 0.00 | 0.00 | 0.00 | 1.966 | 0.000 | 0.00 | 10.6 |
| 3.1 | 3.91 | 3.87 | 3.92 | 0.06 | -0.02 | 0.03 | 0.00 | 0.00 | 0.00 | 0.00 | 0.00 | 0.00 | 1.975 | 0.000 | 0.00 | 10.7 |
| 3.2 | 3.95 | 3.91 | 3.96 | 0.06 | -0.02 | 0.03 | 0.00 | 0.00 | 0.00 | 0.00 | 0.00 | 0.00 | 1.985 | 0.000 | 0.00 | 10.9 |
| 3.3 | 3.99 | 3.95 | 4.00 | 0.06 | -0.02 | 0.03 | 0.00 | 0.00 | 0.00 | 0.00 | 0.00 | 0.00 | 1.995 | 0.000 | 0.00 | 11.0 |
| 3.4 | 4.03 | 3.99 | 4.05 | 0.06 | -0.02 | 0.03 | 0.00 | 0.00 | 0.00 | 0.00 | 0.00 | 0.00 | 2.006 | 0.000 | 0.00 | 11.2 |
| 3.5 | 4.08 | 4.04 | 4.10 | 0.07 | -0.02 | 0.04 | 0.00 | 0.00 | 0.00 | 0.00 | 0.00 | 0.00 | 2.019 | 0.000 | 0.00 | 11.4 |
| 3.6 | 4.13 | 4.10 | 4.15 | 0.07 | -0.02 | 0.04 | 0.00 | 0.00 | 0.00 | 0.00 | 0.00 | 0.00 | 2.032 | 0.000 | 0.00 | 11.6 |
| 3.7 | 4.19 | 4.16 | 4.21 | 0.07 | -0.03 | 0.05 | 0.00 | 0.00 | 0.00 | 0.00 | 0.00 | 0.00 | 2.047 | 0.000 | 0.00 | 11.8 |
| 3.8 | 4.25 | 4.23 | 4.28 | 0.08 | -0.03 | 0.05 | 0.00 | 0.00 | 0.00 | 0.00 | 0.00 | 0.00 | 2.063 | 0.000 | 0.00 | 12.0 |
| 3.9 | 4.33 | 4.32 | 4.36 | 0.08 | -0.04 | 0.05 | 0.00 | 0.00 | 0.00 | 0.00 | 0.00 | 0.00 | 2.082 | 0.000 | 0.00 | 12.3 |
| 4.0 | 4.41 | 4.41 | 4.45 | 0.09 | -0.04 | 0.07 | 0.01 | 0.02 | 0.02 | 0.00 | -0.01 | -0.02 | 2.103 | 0.004 | 0.18 | 12.6 |
| 4.1 | 4.49 | 4.51 | 4.54 | 0.10 | -0.05 | 0.09 | 0.02 | 0.03 | 0.03 | 0.00 | -0.01 | -0.01 | 2.124 | 0.006 | 0.27 | 12.9 |
| 4.2 | 4.59 | 4.67 | 4.65 | 0.11 | -0.06 | 0.12 | 0.04 | 0.05 | 0.05 | 0.01 | -0.02 | -0.01 | 2.153 | 0.011 | 0.47 | 13.4 |
| 4.3 | 4.68 | 4.84 | 4.80 | 0.13 | -0.06 | 0.18 | 0.08 | 0.17 | 0.10 | 0.01 | -0.04 | 0.01 | 2.185 | 0.026 | 1.13 | 13.8 |
| 4.4 | 4.78 | 4.94 | 4.92 | 0.13 | -0.06 | 0.23 | 0.11 | 0.37 | 0.21 | 0.05 | -0.05 | 0.11 | 2.209 | 0.052 | 2.33 | 14.2 |
| 4.5 | 4.88 | 4.89 | 4.94 | 0.09 | -0.04 | 0.18 | 0.13 | 0.52 | 0.33 | 0.05 | -0.08 | 0.24 | 2.216 | 0.074 | 3.36 | 14.4 |
| 4.6 | 5.02 | 4.88 | 4.98 | 0.11 | 0.00 | 0.06 | 0.15 | 0.55 | 0.32 | 0.01 | -0.05 | 0.28 | 2.229 | 0.076 | 3.56 | 14.6 |
| 4.7 | 5.17 | 4.89 | 5.12 | 0.14 | -0.04 | -0.04 | 0.21 | 0.62 | 0.34 | 0.02 | -0.02 | 0.28 | 2.251 | 0.087 | 4.12 | 14.9 |
| 4.8 | 5.33 | 4.89 | 5.28 | 0.14 | -0.06 | -0.15 | 0.25 | 0.55 | 0.35 | 0.04 | -0.04 | 0.19 | 2.274 | 0.084 | 4.11 | 15.2 |
| 4.9 | 5.56 | 5.09 | 5.50 | 0.16 | -0.07 | -0.14 | 0.36 | 0.49 | 0.47 | 0.02 | -0.07 | 0.07 | 2.323 | 0.095 | 4.70 | 15.9 |
| 5.0 | 5.77 | 5.32 | 5.63 | 0.22 | -0.07 | -0.07 | 0.54 | 0.59 | 0.62 | 0.03 | -0.10 | 0.00 | 2.364 | 0.123 | 6.24 | 16.5 |
| 5.1 | 5.95 | 5.51 | 5.84 | 0.27 | -0.07 | 0.02 | 0.77 | 0.73 | 0.71 | 0.09 | -0.16 | 0.01 | 2.406 | 0.153 | 7.93 | 17.2 |
| 5.2 | 6.07 | 5.70 | 6.12 | 0.31 | 0.02 | 0.06 | 1.03 | 0.89 | 0.95 | 0.17 | -0.22 | 0.04 | 2.450 | 0.195 | 10.29 | 17.9 |
| 5.3 | 6.14 | 5.90 | 6.31 | 0.28 | 0.12 | 0.12 | 1.26 | 1.13 | 1.35 | 0.29 | -0.15 | 0.13 | 2.486 | 0.251 | 13.49 | 18.6 |
| 5.4 | 6.27 | 6.06 | 6.36 | 0.24 | 0.07 | 0.04 | 1.47 | 1.41 | 1.71 | 0.35 | -0.06 | 0.23 | 2.515 | 0.304 | 16.66 | 19.2 |
| 5.5 | 6.40 | 6.23 | 6.43 | 0.15 | 0.03 | -0.01 | 1.77 | 1.84 | 2.10 | 0.48 | -0.11 | 0.23 | 2.548 | 0.374 | 20.83 | 20.0 |
| 5.6 | 6.55 | 6.15 | 6.35 | -0.03 | 0.08 | -0.07 | 2.11 | 2.31 | 2.54 | 0.50 | -0.17 | 0.28 | 2.560 | 0.453 | 25.70 | 20.6 |
| 5.7 | 6.64 | 6.02 | 6.23 | -0.15 | 0.18 | -0.17 | 2.62 | 2.65 | 2.89 | 0.43 | -0.12 | 0.26 | 2.565 | 0.530 | 30.63 | 21.1 |
| 5.8 | 6.57 | 5.91 | 6.11 | -0.23 | 0.16 | -0.20 | 3.17 | 2.99 | 3.24 | 0.37 | -0.01 | 0.21 | 2.564 | 0.611 | 35.93 | 21.6 |
| 5.9 | 6.36 | 5.77 | 5.97 | -0.33 | 0.09 | -0.26 | 3.81 | 3.38 | 3.70 | 0.25 | -0.03 | 0.19 | 2.557 | 0.710 | 42.48 | 22.3 |
| 6.0 | 5.82 | 5.45 | 5.59 | -0.23 | 0.12 | -0.27 | 4.35 | 3.84 | 4.25 | 0.09 | -0.07 | 0.13 | 2.510 | 0.826 | 50.22 | 22.8 |
| 6.1 | 5.19 | 4.94 | 4.88 | -0.14 | 0.15 | -0.32 | 4.61 | 4.16 | 4.57 | 0.19 | -0.06 | 0.16 | 2.418 | 0.919 | 56.84 | 22.8 |
| 6.2 | 4.53 | 4.34 | 4.20 | -0.30 | 0.20 | -0.47 | 4.67 | 4.29 | 4.45 | 0.22 | -0.08 | 0.09 | 2.302 | 0.971 | 61.00 | 22.4 |
| 6.3 | 4.02 | 3.80 | 3.84 | -0.36 | 0.30 | -0.51 | 4.45 | 4.12 | 4.21 | 0.05 | 0.02 | -0.15 | 2.197 | 0.970 | 61.93 | 21.3 |
| 6.4 | 3.71 | 3.43 | 3.53 | -0.33 | 0.27 | -0.39 | 4.31 | 3.93 | 4.06 | -0.06 | 0.13 | -0.32 | 2.119 | 0.968 | 62.76 | 20.5 |
| 6.5 | 3.30 | 3.08 | 3.26 | -0.28 | 0.25 | -0.25 | 4.11 | 3.62 | 3.81 | -0.18 | 0.23 | -0.38 | 2.029 | 0.948 | 62.48 | 19.4 |
| 6.6 | 3.06 | 2.90 | 3.09 | -0.11 | 0.11 | -0.13 | 3.68 | 3.24 | 3.52 | -0.27 | 0.31 | -0.42 | 1.953 | 0.892 | 59.66 | 17.8 |
| 6.7 | 3.12 | 2.87 | 3.06 | 0.04 | 0.04 | 0.02 | 3.35 | 2.83 | 3.26 | -0.20 | 0.30 | -0.40 | 1.921 | 0.819 | 55.64 | 16.5 |
| 6.8 | 3.20 | 3.04 | 3.01 | 0.06 | -0.07 | 0.12 | 3.21 | 2.48 | 3.05 | -0.10 | 0.33 | -0.34 | 1.914 | 0.761 | 52.48 | 15.6 |
| 6.9 | 3.17 | 3.29 | 3.05 | 0.07 | -0.21 | 0.21 | 3.10 | 2.30 | 2.76 | -0.10 | 0.25 | -0.27 | 1.917 | 0.709 | 49.60 | 15.1 |
| 7.0 | 3.19 | 3.58 | 3.26 | 0.12 | -0.25 | 0.24 | 2.87 | 2.17 | 2.53 | -0.06 | 0.12 | -0.15 | 1.941 | 0.650 | 46.12 | 14.6 |
| 7.1 | 3.41 | 3.95 | 3.54 | 0.15 | -0.21 | 0.22 | 2.64 | 2.25 | 2.44 | -0.01 | 0.05 | -0.09 | 2.002 | 0.610 | 43.93 | 14.8 |
| 7.2 | 3.75 | 4.11 | 3.83 | 0.14 | -0.20 | 0.24 | 2.65 | 2.51 | 2.47 | 0.08 | 0.05 | -0.04 | 2.068 | 0.616 | 44.94 | 15.6 |
| 7.3 | 3.92 | 4.22 | 4.06 | 0.10 | -0.28 | 0.23 | 2.83 | 2.58 | 2.60 | 0.10 | 0.04 | 0.05 | 2.113 | 0.631 | 46.72 | 16.3 |
| 7.4 | 4.07 | 4.48 | 4.29 | 0.07 | -0.34 | 0.19 | 2.87 | 2.83 | 2.79 | 0.10 | -0.14 | 0.10 | 2.169 | 0.653 | 48.95 | 17.1 |
| 7.5 | 4.36 | 4.54 | 4.45 | 0.09 | -0.21 | 0.13 | 3.09 | 3.15 | 3.05 | 0.06 | -0.31 | 0.14 | 2.221 | 0.697 | 52.97 | 18.2 |
| 7.6 | 4.50 | 4.62 | 4.65 | 0.18 | -0.04 | 0.10 | 3.45 | 3.50 | 3.38 | 0.12 | -0.32 | 0.13 | 2.273 | 0.758 | 58.40 | 19.4 |
| 7.7 | 4.62 | 4.52 | 4.73 | 0.14 | 0.08 | 0.09 | 3.84 | 3.95 | 3.88 | 0.25 | -0.26 | 0.15 | 2.309 | 0.842 | 65.74 | 20.8 |
| 7.8 | 4.59 | 4.32 | 4.57 | 0.02 | 0.12 | 0.08 | 4.49 | 4.33 | 4.51 | 0.29 | -0.17 | 0.18 | 2.325 | 0.955 | 75.53 | 22.3 |
| 7.9 | 4.16 | 3.98 | 4.11 | -0.02 | 0.10 | 0.06 | 5.03 | 4.70 | 4.90 | 0.22 | -0.15 | 0.23 | 2.285 | 1.067 | 85.47 | 23.4 |
| 8.0 | 3.67 | 3.55 | 3.76 | 0.02 | 0.15 | 0.01 | 5.37 | 4.85 | 5.17 | 0.25 | -0.14 | 0.29 | 2.232 | 1.150 | 93.21 | 24.1 |
| 8.1 | 3.05 | 3.21 | 3.26 | 0.00 | 0.19 | -0.13 | 5.61 | 5.00 | 5.50 | 0.33 | -0.08 | 0.32 | 2.169 | 1.238 | 101.64 | 25.0 |
| 8.2 | 2.32 | 2.68 | 2.59 | -0.14 | 0.19 | -0.22 | 5.55 | 5.06 | 5.57 | 0.40 | 0.00 | 0.25 | 2.060 | 1.309 | 108.80 | 25.6 |
| 8.3 | 1.84 | 2.27 | 1.95 | -0.26 | 0.11 | -0.27 | 5.16 | 4.83 | 5.40 | 0.33 | 0.08 | 0.23 | 1.940 | 1.323 | 111.27 | 25.4 |
| 8.4 | 1.62 | 2.10 | 1.49 | -0.31 | 0.02 | -0.38 | 4.83 | 4.63 | 4.96 | 0.29 | 0.01 | 0.16 | 1.851 | 1.299 | 110.58 | 24.7 |
| 8.5 | 1.50 | 1.90 | 1.33 | -0.41 | 0.06 | -0.43 | 4.59 | 4.56 | 4.56 | 0.19 | -0.03 | 0.03 | 1.790 | 1.277 | 109.97 | 24.2 |
| 8.6 | 1.39 | 1.60 | 1.24 | -0.38 | 0.09 | -0.41 | 4.40 | 4.37 | 4.22 | 0.06 | -0.06 | -0.11 | 1.726 | 1.254 | 109.34 | 23.5 |
| 8.7 | 1.28 | 1.54 | 1.29 | -0.35 | 0.18 | -0.33 | 4.20 | 4.01 | 3.92 | 0.02 | -0.02 | -0.20 | 1.679 | 1.204 | 106.19 | 22.3 |
| 8.8 | 1.25 | 1.67 | 1.41 | -0.35 | 0.15 | -0.29 | 4.02 | 3.90 | 3.77 | -0.03 | 0.07 | -0.26 | 1.673 | 1.164 | 103.86 | 21.4 |
| 8.9 | 1.20 | 1.65 | 1.44 | -0.31 | 0.12 | -0.18 | 3.88 | 3.95 | 3.76 | -0.12 | 0.09 | -0.35 | 1.666 | 1.160 | 104.61 | 21.3 |
| 9.0 | 1.24 | 1.54 | 1.36 | -0.24 | 0.07 | -0.04 | 3.71 | 3.92 | 3.67 | -0.15 | 0.13 | -0.32 | 1.642 | 1.147 | 104.66 | 20.9 |
| 9.1 | 1.28 | 1.43 | 1.42 | -0.17 | 0.01 | 0.00 | 3.70 | 3.85 | 3.49 | -0.17 | 0.10 | -0.25 | 1.629 | 1.130 | 104.23 | 20.4 |
| 9.2 | 1.23 | 1.40 | 1.61 | -0.08 | 0.01 | 0.03 | 3.63 | 3.74 | 3.44 | -0.13 | 0.04 | -0.23 | 1.624 | 1.108 | 103.32 | 19.9 |
| 9.3 | 1.32 | 1.39 | 1.80 | -0.05 | 0.05 | 0.06 | 3.52 | 3.76 | 3.63 | -0.02 | 0.07 | -0.19 | 1.649 | 1.103 | 103.99 | 19.9 |
| 9.4 | 1.47 | 1.24 | 1.68 | -0.15 | -0.02 | 0.08 | 3.69 | 3.75 | 3.94 | 0.06 | 0.09 | -0.16 | 1.663 | 1.141 | 108.69 | 20.8 |
| 9.5 | 1.24 | 1.16 | 1.42 | -0.25 | -0.04 | 0.07 | 3.97 | 3.67 | 4.08 | 0.02 | 0.01 | -0.11 | 1.640 | 1.191 | 114.70 | 21.8 |
| 9.6 | 0.84 | 1.10 | 1.13 | -0.28 | 0.01 | 0.05 | 3.91 | 3.63 | 4.11 | -0.05 | -0.04 | -0.11 | 1.587 | 1.223 | 119.00 | 22.5 |
| 9.7 | 0.65 | 1.00 | 0.83 | -0.32 | 0.07 | 0.07 | 3.67 | 3.64 | 4.07 | -0.12 | -0.02 | -0.11 | 1.534 | 1.237 | 121.57 | 22.9 |
| 9.8 | 0.57 | 0.78 | 0.50 | -0.30 | 0.10 | 0.07 | 3.49 | 3.55 | 3.86 | -0.26 | 0.00 | -0.07 | 1.467 | 1.239 | 123.02 | 23.1 |
| 9.9 | 0.49 | 0.67 | 0.37 | -0.17 | 0.14 | 0.05 | 3.29 | 3.37 | 3.54 | -0.35 | 0.07 | -0.08 | 1.405 | 1.210 | 121.40 | 22.5 |
| 10.0 | 0.52 | 0.58 | 0.34 | -0.05 | 0.09 | 0.08 | 3.09 | 3.17 | 3.28 | -0.32 | 0.14 | -0.10 | 1.360 | 1.170 | 118.58 | 21.6 |
| 10.1 | 0.56 | 0.64 | 0.38 | -0.01 | 0.04 | 0.12 | 2.98 | 2.93 | 3.02 | -0.28 | 0.14 | -0.06 | 1.333 | 1.117 | 114.36 | 20.3 |
| 10.2 | 0.60 | 0.77 | 0.55 | 0.06 | 0.02 | 0.10 | 2.88 | 2.87 | 2.85 | -0.27 | 0.15 | 0.00 | 1.337 | 1.072 | 110.79 | 19.1 |
| 10.3 | 0.64 | 0.78 | 0.68 | 0.10 | -0.04 | 0.05 | 2.80 | 2.83 | 2.88 | -0.19 | 0.17 | 0.01 | 1.346 | 1.054 | 110.00 | 18.6 |
| 10.4 | 0.70 | 0.84 | 0.65 | 0.08 | -0.08 | 0.02 | 2.74 | 2.77 | 2.90 | -0.13 | 0.14 | -0.01 | 1.347 | 1.041 | 109.68 | 18.2 |
| 10.5 | 0.74 | 0.85 | 0.60 | 0.08 | -0.13 | 0.03 | 2.71 | 2.80 | 2.84 | -0.12 | 0.11 | -0.03 | 1.343 | 1.037 | 110.37 | 18.2 |
| 10.6 | 0.77 | 0.80 | 0.61 | 0.07 | -0.13 | 0.05 | 2.68 | 2.74 | 2.72 | -0.09 | 0.02 | -0.04 | 1.330 | 1.021 | 109.70 | 17.8 |
| 10.7 | 0.80 | 0.82 | 0.68 | 0.04 | -0.10 | 0.08 | 2.69 | 2.67 | 2.68 | -0.09 | 0.00 | 0.00 | 1.334 | 1.005 | 109.02 | 17.4 |
| 10.8 | 0.77 | 0.85 | 0.69 | 0.05 | -0.09 | 0.03 | 2.69 | 2.64 | 2.69 | -0.12 | -0.04 | 0.05 | 1.332 | 1.004 | 109.90 | 17.4 |
| 10.9 | 0.76 | 0.87 | 0.66 | 0.12 | -0.04 | -0.02 | 2.63 | 2.61 | 2.62 | -0.11 | -0.08 | 0.02 | 1.321 | 0.991 | 109.45 | 17.1 |
| 11.0 | 0.81 | 0.89 | 0.74 | 0.13 | 0.03 | -0.01 | 2.61 | 2.60 | 2.56 | -0.04 | -0.05 | -0.02 | 1.328 | 0.975 | 108.68 | 16.6 |
| 11.1 | 0.81 | 0.90 | 0.78 | 0.08 | 0.03 | 0.01 | 2.64 | 2.56 | 2.62 | -0.01 | 0.02 | -0.04 | 1.335 | 0.976 | 109.85 | 16.7 |
| 11.2 | 0.79 | 0.95 | 0.73 | 0.07 | -0.02 | 0.04 | 2.62 | 2.54 | 2.62 | -0.04 | 0.03 | -0.02 | 1.332 | 0.974 | 110.62 | 16.6 |
| 11.3 | 0.81 | 1.00 | 0.71 | 0.10 | -0.04 | 0.03 | 2.61 | 2.57 | 2.60 | -0.01 | -0.01 | 0.02 | 1.335 | 0.972 | 111.27 | 16.6 |
| 11.4 | 0.80 | 1.01 | 0.69 | 0.08 | 0.00 | -0.02 | 2.65 | 2.62 | 2.56 | 0.03 | -0.05 | 0.03 | 1.337 | 0.976 | 112.79 | 16.7 |
| 11.5 | 0.76 | 1.01 | 0.72 | 0.06 | 0.05 | -0.06 | 2.66 | 2.66 | 2.52 | 0.04 | -0.03 | -0.01 | 1.337 | 0.979 | 114.09 | 16.7 |
| 11.6 | 0.69 | 0.97 | 0.74 | 0.03 | 0.06 | -0.04 | 2.66 | 2.74 | 2.55 | 0.06 | 0.03 | -0.06 | 1.337 | 0.992 | 116.67 | 17.1 |
| 11.7 | 0.63 | 0.89 | 0.71 | 0.00 | 0.02 | -0.01 | 2.60 | 2.76 | 2.56 | 0.04 | 0.04 | -0.07 | 1.321 | 0.999 | 118.47 | 17.3 |
| 11.8 | 0.65 | 0.84 | 0.72 | 0.00 | 0.03 | 0.01 | 2.53 | 2.77 | 2.56 | 0.03 | 0.03 | -0.08 | 1.314 | 0.996 | 119.14 | 17.2 |
| 11.9 | 0.70 | 0.77 | 0.69 | -0.01 | 0.04 | 0.04 | 2.54 | 2.76 | 2.59 | 0.04 | 0.07 | -0.07 | 1.313 | 1.001 | 120.71 | 17.3 |
| 12.0 | 0.66 | 0.72 | 0.65 | -0.06 | 0.00 | 0.04 | 2.59 | 2.77 | 2.59 | 0.04 | 0.09 | -0.04 | 1.305 | 1.015 | 123.50 | 17.7 |
| 12.1 | 0.60 | 0.62 | 0.59 | -0.07 | -0.03 | 0.03 | 2.53 | 2.72 | 2.58 | 0.00 | 0.08 | -0.05 | 1.281 | 1.018 | 124.90 | 17.9 |
| 12.2 | 0.65 | 0.61 | 0.57 | -0.08 | -0.05 | 0.04 | 2.51 | 2.64 | 2.53 | -0.04 | 0.07 | -0.05 | 1.273 | 1.005 | 124.27 | 17.6 |
| 12.3 | 0.66 | 0.63 | 0.57 | -0.05 | -0.07 | 0.05 | 2.56 | 2.63 | 2.54 | -0.08 | 0.02 | -0.04 | 1.279 | 1.007 | 125.58 | 17.6 |
| 12.4 | 0.59 | 0.61 | 0.51 | 0.00 | -0.02 | 0.05 | 2.62 | 2.63 | 2.55 | -0.07 | -0.01 | -0.02 | 1.271 | 1.022 | 128.49 | 18.0 |
| 12.5 | 0.49 | 0.62 | 0.46 | 0.01 | 0.00 | 0.04 | 2.61 | 2.64 | 2.50 | -0.07 | 0.00 | -0.03 | 1.256 | 1.028 | 130.22 | 18.3 |
| 12.6 | 0.44 | 0.55 | 0.47 | 0.02 | 0.03 | 0.05 | 2.55 | 2.68 | 2.44 | -0.06 | 0.04 | -0.03 | 1.242 | 1.028 | 131.31 | 18.3 |
| 12.7 | 0.42 | 0.49 | 0.51 | 0.03 | -0.01 | 0.05 | 2.51 | 2.66 | 2.46 | -0.04 | 0.10 | -0.02 | 1.237 | 1.028 | 132.29 | 18.3 |
| 12.8 | 0.41 | 0.44 | 0.47 | 0.01 | -0.08 | 0.05 | 2.49 | 2.63 | 2.49 | -0.03 | 0.07 | -0.01 | 1.227 | 1.034 | 134.17 | 18.6 |
| 12.9 | 0.40 | 0.42 | 0.42 | 0.02 | -0.09 | 0.04 | 2.45 | 2.61 | 2.48 | -0.06 | 0.03 | -0.01 | 1.217 | 1.033 | 135.03 | 18.6 |
| 13.0 | 0.44 | 0.40 | 0.40 | 0.04 | -0.08 | 0.04 | 2.48 | 2.62 | 2.48 | -0.06 | 0.00 | -0.02 | 1.219 | 1.036 | 136.53 | 18.7 |
| 13.1 | 0.39 | 0.36 | 0.36 | 0.08 | -0.06 | 0.05 | 2.56 | 2.63 | 2.49 | -0.05 | -0.01 | -0.02 | 1.215 | 1.052 | 139.74 | 19.2 |
| 13.2 | 0.28 | 0.30 | 0.33 | 0.09 | -0.05 | 0.05 | 2.56 | 2.67 | 2.49 | 0.01 | 0.00 | 0.00 | 1.203 | 1.070 | 143.17 | 19.8 |
| 13.3 | 0.21 | 0.18 | 0.26 | 0.06 | -0.06 | 0.04 | 2.54 | 2.67 | 2.52 | 0.02 | -0.01 | -0.02 | 1.184 | 1.088 | 146.68 | 20.5 |
| 13.4 | 0.15 | 0.09 | 0.16 | 0.05 | -0.05 | 0.07 | 2.52 | 2.62 | 2.50 | 0.04 | -0.03 | -0.02 | 1.159 | 1.099 | 149.30 | 21.0 |
| 13.5 | 0.05 | 0.03 | 0.09 | 0.01 | -0.04 | 0.07 | 2.52 | 2.57 | 2.46 | 0.05 | -0.03 | 0.01 | 1.134 | 1.109 | 151.71 | 21.6 |
| 13.6 | -0.07 | -0.05 | 0.04 | 0.00 | -0.02 | 0.07 | 2.42 | 2.55 | 2.39 | 0.02 | -0.03 | 0.03 | 1.101 | 1.113 | 153.41 | 22.1 |
| 13.7 | -0.07 | -0.14 | 0.03 | 0.00 | -0.01 | 0.06 | 2.30 | 2.47 | 2.35 | 0.03 | -0.02 | 0.04 | 1.075 | 1.103 | 153.15 | 22.1 |
| 13.8 | -0.05 | -0.19 | -0.01 | -0.02 | -0.02 | 0.04 | 2.29 | 2.36 | 2.35 | 0.02 | -0.02 | 0.05 | 1.061 | 1.100 | 153.79 | 22.2 |
| 13.9 | -0.12 | -0.18 | -0.09 | -0.03 | -0.02 | 0.02 | 2.28 | 2.31 | 2.32 | 0.00 | -0.04 | 0.05 | 1.043 | 1.103 | 155.42 | 22.6 |
| 14.0 | -0.18 | -0.23 | -0.16 | -0.02 | 0.02 | -0.01 | 2.21 | 2.30 | 2.27 | -0.01 | -0.03 | 0.05 | 1.020 | 1.108 | 157.23 | 23.1 |
| 14.5 | -0.29 | -0.37 | -0.36 | 0.00 | -0.01 | 0.01 | 1.89 | 1.82 | 1.91 | 0.00 | 0.01 | 0.02 | 0.885 | 1.060 | 155.71 | 24.3 |
| 15.0 | -0.37 | -0.33 | -0.39 | 0.01 | 0.00 | -0.01 | 1.57 | 1.57 | 1.62 | -0.01 | -0.01 | 0.03 | 0.795 | 0.997 | 151.51 | 24.6 |
| 15.5 | -0.31 | -0.25 | -0.29 | 0.00 | 0.01 | 0.01 | 1.29 | 1.33 | 1.27 | 0.00 | -0.01 | -0.01 | 0.722 | 0.897 | 140.93 | 23.4 |
| 16.0 | -0.16 | -0.19 | -0.18 | 0.02 | 0.00 | 0.00 | 1.11 | 1.16 | 1.12 | -0.02 | 0.01 | -0.01 | 0.696 | 0.813 | 131.82 | 21.3 |
| 16.5 | -0.05 | -0.06 | -0.04 | 0.02 | -0.02 | 0.01 | 1.01 | 1.00 | 1.03 | -0.02 | 0.02 | -0.01 | 0.695 | 0.728 | 121.79 | 18.3 |
| 17.0 | 0.02 | 0.04 | 0.02 | 0.02 | -0.04 | 0.00 | 0.96 | 0.94 | 0.93 | 0.00 | -0.01 | 0.00 | 0.697 | 0.678 | 116.80 | 16.5 |
| 17.5 | 0.07 | 0.09 | 0.10 | 0.03 | -0.03 | -0.01 | 0.90 | 0.91 | 0.91 | -0.01 | -0.02 | -0.02 | 0.707 | 0.642 | 113.87 | 15.0 |
| 18.0 | 0.13 | 0.08 | 0.12 | 0.02 | -0.03 | 0.01 | 0.84 | 0.82 | 0.87 | 0.02 | -0.03 | -0.03 | 0.692 | 0.609 | 111.02 | 14.4 |
| 18.5 | 0.18 | 0.20 | 0.16 | 0.00 | 0.00 | 0.02 | 0.84 | 0.80 | 0.83 | 0.01 | -0.01 | 0.00 | 0.716 | 0.577 | 108.23 | 12.6 |
| 19.0 | 0.13 | 0.17 | 0.16 | 0.00 | 0.00 | 0.06 | 0.84 | 0.83 | 0.83 | 0.03 | -0.03 | 0.01 | 0.708 | 0.589 | 113.37 | 13.3 |
| 19.5 | 0.09 | 0.14 | 0.12 | 0.00 | 0.01 | 0.02 | 0.74 | 0.74 | 0.77 | 0.02 | -0.03 | 0.05 | 0.662 | 0.567 | 111.98 | 14.2 |
| 20.0 | 0.12 | 0.16 | 0.12 | -0.03 | 0.03 | -0.01 | 0.61 | 0.65 | 0.67 | 0.02 | 0.00 | 0.02 | 0.629 | 0.514 | 104.10 | 13.8 |
| 20.5 | 0.17 | 0.17 | 0.14 | -0.04 | 0.01 | -0.02 | 0.57 | 0.63 | 0.58 | 0.01 | 0.01 | 0.03 | 0.621 | 0.476 | 98.87 | 13.0 |
| 21.0 | 0.21 | 0.21 | 0.20 | -0.02 | 0.00 | -0.02 | 0.51 | 0.53 | 0.51 | -0.02 | 0.01 | 0.01 | 0.615 | 0.418 | 89.07 | 11.7 |
| 21.5 | 0.26 | 0.24 | 0.23 | -0.02 | 0.00 | -0.02 | 0.47 | 0.48 | 0.43 | -0.03 | 0.01 | 0.00 | 0.620 | 0.371 | 80.90 | 10.3 |
| 22.0 | 0.27 | 0.26 | 0.29 | 0.01 | -0.01 | 0.00 | 0.40 | 0.44 | 0.40 | -0.03 | 0.02 | -0.01 | 0.619 | 0.335 | 74.61 | 9.4 |
| 22.5 | 0.34 | 0.32 | 0.32 | 0.01 | -0.01 | 0.02 | 0.37 | 0.38 | 0.39 | -0.01 | 0.00 | 0.01 | 0.643 | 0.295 | 67.35 | 7.7 |
| 23.0 | 0.36 | 0.37 | 0.38 | 0.02 | 0.01 | -0.01 | 0.36 | 0.36 | 0.37 | 0.00 | 0.00 | 0.01 | 0.664 | 0.271 | 63.12 | 6.6 |
| 23.5 | 0.40 | 0.39 | 0.38 | 0.00 | 0.01 | 0.00 | 0.31 | 0.32 | 0.32 | 0.01 | 0.01 | 0.00 | 0.668 | 0.239 | 56.92 | 5.9 |
| 24.0 | 0.44 | 0.43 | 0.43 | 0.00 | 0.00 | 0.00 | 0.29 | 0.30 | 0.30 | 0.00 | 0.00 | 0.01 | 0.692 | 0.215 | 52.38 | 4.8 |
| 24.5 | 0.47 | 0.47 | 0.46 | 0.00 | -0.01 | 0.00 | 0.28 | 0.28 | 0.28 | 0.00 | 0.00 | 0.01 | 0.712 | 0.195 | 48.41 | 4.1 |

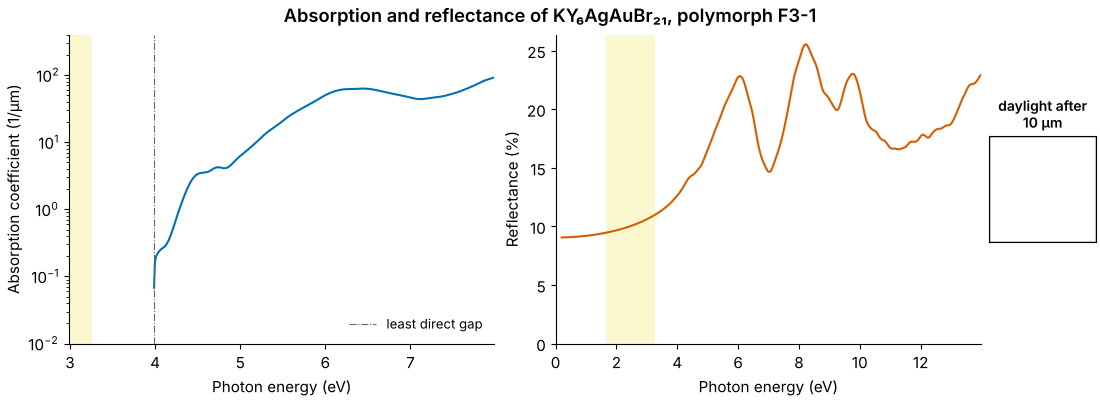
The absorption coefficient of the mean permittivity (left), and the reflectance face on as a mean over polarisations, smoothed by 0.05 eV (middle), moved up by 0.87 eV to HSE06's gap. Yellow marks the visible range. The square is the colour of daylight after 10 µm of the crystal, with no loss to reflection.

Daylight that has passed 10 µm of the crystal has the CIELAB coordinates L* 100, a* 0, b* 0, which is colourless. With no shift it has L* 100, a* 0, b* 0, which is colourless. Daylight and the eye are the CIE's standards, D65 and the observer of 1931. Excitons, which are left out, absorb below the gap, and so could colour it.

These are the most prominent peaks of the mean ε₂ between bands below 14 eV, after smoothing by 0.1 eV. The shares are those of the transitions within 0.25 eV of each, by the shells on which they start and end.

| Energy (eV) | ε₂ | Largest shares |
| --- | --- | --- |
| 6.18 | 4.38 | Br p → Y d 60% and Br p → Br p 9% |
| 8.16 | 5.30 | Br p → Y d 53% and Br p → Br p 9% |

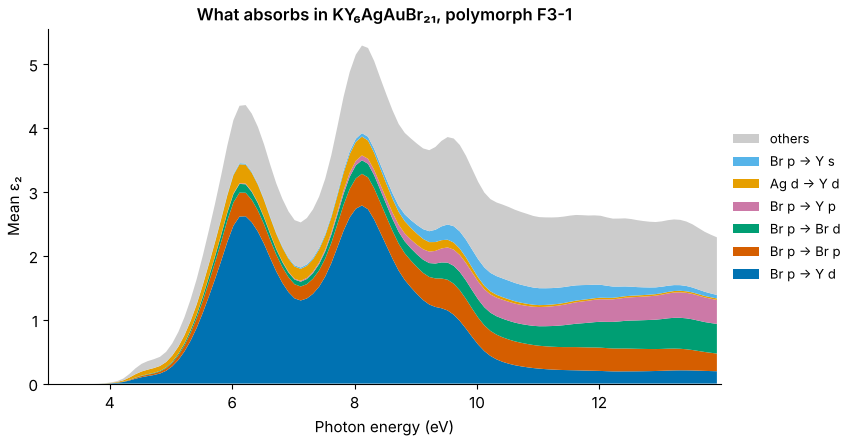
The mean ε₂, moved up by 0.87 eV to HSE06's gap, smoothed by 0.1 eV and split by the shells on which its transitions start and end. The shares are those at the coarser mesh's points, by the states' weights in the atoms' spheres.

#### Energy loss and films

A fast electron loses energy in proportion to −Im(1/ε), which peaks at a plasmon, where ε₁ passes through zero. A peak at which ε₁ stays far from zero comes from transitions between bands, and the main plasmon can lie above the range shown. Local fields, which are left out, move such peaks, and transitions above 30 eV count here only by their static part.

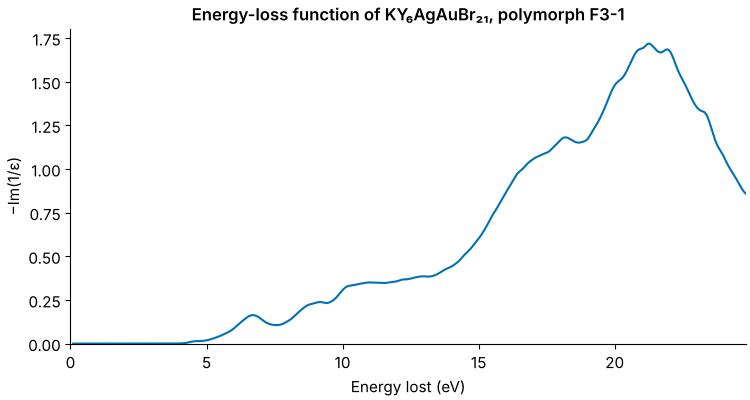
The loss function of the mean permittivity, as fast electrons would see it at small angles, moved up by 0.87 eV to HSE06's gap, smoothed by 0.1 eV.

| Peak (eV) | −Im(1/ε) | ε₁ there | ε₂ there |
| --- | --- | --- | --- |
| 21.26 | 1.72 | 0.22 | 0.48 |

A free-standing film of thickness d passes the share |(1 − r²) e^(iδ) / (1 − r² e^(2iδ))|² of the light, with r = (√ε − 1)/(√ε + 1) and δ = 2π √ε d/λ. The table gives it in %, for the mean permittivity.

| Wavelength (nm) | 50 nm | 200 nm | 1000 nm |
| --- | --- | --- | --- |
| 193 | 3.3 | 0.0 | 0.0 |
| 248 | 65.8 | 21.0 | 0.1 |
| 355 | 64.4 | 75.1 | 67.4 |
| 405 | 65.1 | 98.6 | 77.4 |
| 486 | 69.0 | 68.4 | 98.9 |
| 589 | 74.3 | 76.6 | 67.8 |
| 656 | 77.4 | 90.5 | 84.5 |
| 1064 | 89.0 | 77.6 | 69.1 |
| 1550 | 94.3 | 69.4 | 71.0 |
| 2500 | 97.7 | 77.8 | 69.5 |

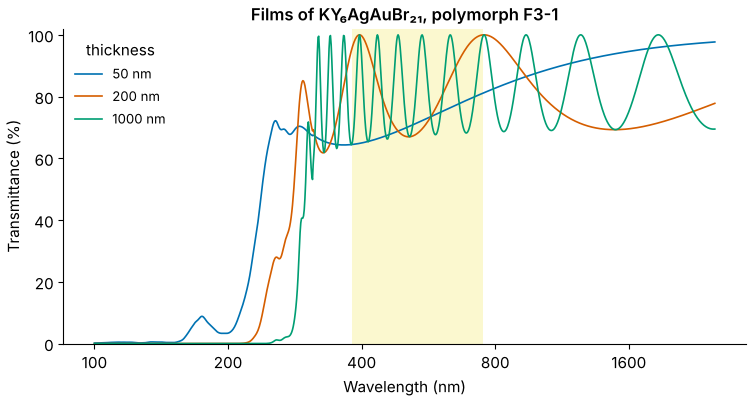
The transmittance of free-standing films of fine grains, with their interference fringes, moved up by 0.87 eV to HSE06's gap. Yellow marks the visible range.

#### Refractive index

Under the gap the principal indices are the roots of the tensor's eigenvalues, and the birefringence is the greatest less the least. The lattice's part, which lowers the index in the infrared, is left out.

| Wavelength (nm) | Least | Middle | Greatest | Mean | Birefringence |
| --- | --- | --- | --- | --- | --- |
| 355 | 1.994 | 2.027 | 2.032 | 2.018 | 0.039 |
| 405 | 1.951 | 1.979 | 1.984 | 1.971 | 0.033 |
| 486 | 1.914 | 1.939 | 1.944 | 1.932 | 0.030 |
| 589 | 1.890 | 1.913 | 1.918 | 1.907 | 0.028 |
| 656 | 1.881 | 1.903 | 1.908 | 1.897 | 0.027 |
| 1064 | 1.859 | 1.879 | 1.884 | 1.874 | 0.025 |
| 1550 | 1.852 | 1.872 | 1.877 | 1.867 | 0.025 |
| 2500 | 1.848 | 1.868 | 1.873 | 1.863 | 0.024 |
| 5000 | 1.847 | 1.866 | 1.871 | 1.861 | 0.024 |

The Abbe number is (n₅₈₉ − 1)/(n₄₈₆ − n₆₅₆) = 0.9071/0.03478 = 26. Infrared phonons and excitons, which are missing, would both lower it.

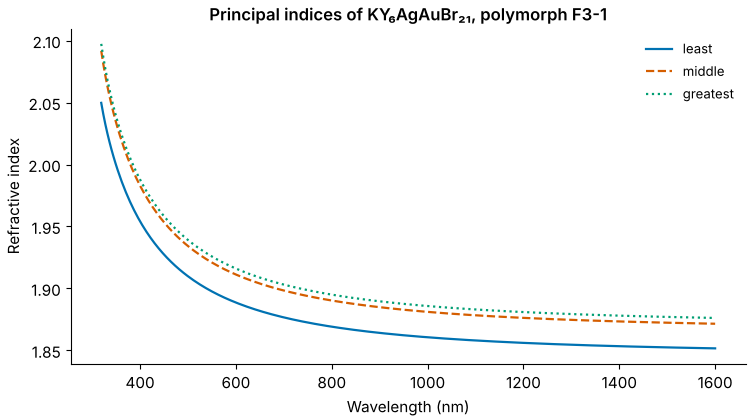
The three principal refractive indices where the crystal doesn't absorb by direct transitions, moved up by 0.87 eV to HSE06's gap. The lattice's part is left out.

Up to 2.99 eV the mean permittivity fits Sellmeier's form n² = 1.9063 + 1.5556 λ²/(λ² − 0.03513), with λ in µm, and misses by 1.3e-04 as a root mean square. From it come the group index, n − λ dn/dλ, and the dispersion of the group velocity, λ³/(2πc²) d²n/dλ². The lattice's part, which turns the dispersion negative in the infrared, is left out.

| Wavelength (nm) | Index | Group index | Dispersion (fs²/mm) |
| --- | --- | --- | --- |
| 486 | 1.932 | 2.098 | 514 |
| 589 | 1.907 | 2.009 | 362 |
| 656 | 1.897 | 1.977 | 305 |
| 1064 | 1.874 | 1.901 | 161 |
| 1550 | 1.867 | 1.879 | 105 |
| 2500 | 1.863 | 1.868 | 63 |

#### Excitons

The gap is indirect, so this is the exciton between the two band edges, and not the one that light makes directly. The band structure's run gave the edges' curvatures along x, y and z, as inverse masses in units of the free electron's: 0.042, 0.021, 0.031 for holes and 0.430, 0.777, 0.283 for electrons. Their means are 0.031 and 0.497, so the reduced mass is μ = 1/(0.031 + 0.497) = 1.894. With the electronic permittivity ε = 3.46, the hydrogen model binds an exciton by 13.606 eV × μ/ε² = 2150 meV, at a radius of 0.529 Å × ε/μ = 1.0 Å. That radius is under 8 Å, the least at which the model is trusted here, so the number only says that the exciton is tightly bound.

#### As a solar absorber

A film of thickness d with a mirror behind it absorbs the share 1 − exp(−2αd) of each energy in the standard spectrum AM1.5G (ASTM G173, 1000 W/m²), which gives its short-circuit current J. Its dark current is taken as the emission of a perfect absorber with its gap of 3.9843 eV, without spin–orbit coupling, at 300 K: J₀ = 2πq (kT)³ (x² + 2x + 2) exp(−x)/(h³c²) = 7.68e-61 mA/cm², with q the electron's charge and x the gap over kT. So a weak edge lowers the current, and isn't allowed to raise the open-circuit voltage, V = kT ln(J/J₀ + 1)/q. The efficiency is the greatest power on the diode's curve, J × V × the fill factor, over the sunlight's. All the sunlight above the gap would give 0.0 mA/cm² and 0.0%, which is Shockley and Queisser's limit. Defects, reflection and transport are left out.

| Thickness (nm) | J (mA/cm²) | Share of the light above the gap (%) | V (V) | Fill factor | Efficiency (%) |
| --- | --- | --- | --- | --- | --- |
| 50 | 0.00 | 2 | 3.346 | 0.955 | 0.0 |
| 100 | 0.00 | 4 | 3.364 | 0.955 | 0.0 |
| 200 | 0.00 | 7 | 3.381 | 0.955 | 0.0 |
| 500 | 0.00 | 17 | 3.403 | 0.956 | 0.0 |
| 1000 | 0.00 | 30 | 3.418 | 0.956 | 0.0 |
| 2000 | 0.00 | 50 | 3.432 | 0.956 | 0.0 |
| 5000 | 0.01 | 78 | 3.443 | 0.956 | 0.0 |

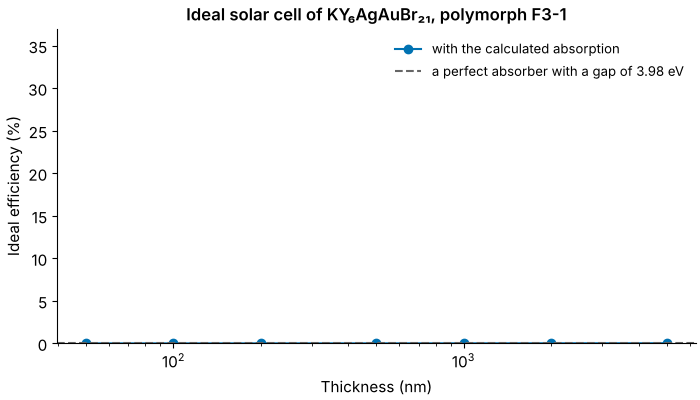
An ideal solar cell's efficiency against the film's thickness, with two passes of the light and a perfect absorber's dark current.

#### Error bars

Each value was found again from the coarser mesh's spectrum, and with the gap raised by its own error bar. Its error bar is the root of the sum of the two changes' squares. That covers the sampling of the Brillouin zone alone. The last column has each value with r²SCAN+rVV10's own gap, and so shows how much it hangs on the functional. Neither covers excitons, local fields or the lattice's motion.

|  | Finer mesh | Coarser mesh | Gap raised by its error bar | ± | With no shift |
| --- | --- | --- | --- | --- | --- |
| Mean electronic permittivity after the shift | 3.462 | 3.469 | 3.462 | 0.007 | 3.736 |
| Least principal permittivity | 3.408 | 3.414 | 3.408 | 0.007 | 3.671 |
| Greatest principal permittivity | 3.497 | 3.506 | 3.497 | 0.009 | 3.778 |
| Mean index at 589 nm | 1.9071 | 1.9092 | 1.9070 | 0.0021 | 2.0026 |
| Birefringence at 589 nm without local fields | 0.0276 | 0.0286 | 0.0276 | 0.0010 | 0.0339 |
| Abbe number | 26.1 | 26.1 | 26.1 | 0.0 | 17.8 |
| Energy at which absorption first reaches 1 per µm (eV) | 4.285 | 4.294 | 4.286 | 0.009 | 3.444 |
| Absorption 0.5 eV above the least direct gap (1/µm) | 3.28 | 3.42 | 3.28 | 0.14 | 2.62 |
| Absorption 1 eV above the least direct gap (1/µm) | 6.05 | 6.13 | 6.05 | 0.08 | 4.95 |
| Ideal solar efficiency of a 500 nm film (%) | 0.00 | 0.00 | 0.00 | 0.00 | 1.72 |
| Ideal solar efficiency of a 2 µm film (%) | 0.01 | 0.01 | 0.01 | 0.00 | 2.65 |
| Solar limit of a perfect absorber with the same gap (%) | 0.02 | 0.02 | 0.02 | 0.00 | 3.35 |
| Reflectance at 589 nm (%) | 9.74 | 9.77 | 9.74 | 0.03 | 11.15 |

The error bar of HSE06's gaps is the 0.0007 eV between its two meshes, and covers the mesh alone.

#### Limits

The shift rests on HSE06. Another hybrid can give another gap, which the error bars don't cover.

The exciton's radius is too small for the hydrogen model, so its binding is only a rough size.

Local fields differ between the axes, so they can change the birefringence by far more than its error bar here. A self-consistent response to a field includes them, and this spectrum doesn't.

Gaussians at a few k-points give the absorption just above the edge as separate bumps, and what they spill under the least direct gap is cut from ε₂ but kept in ε₁. So the onset and any thin film's efficiency are rough.



Further known sources of error: the limited number of empty bands.

## Carrier masses of KY6AgAuBr21 (F3-1)

The bands are VASP's, in r²SCAN, with a Hubbard U where the polymorph has one.

The values are those of state F3-1, which stands for the polymorph.

### The bands

The cell, in Å, is the one relaxed in r²SCAN+rVV10, with 60 atoms. Tensors below are in its Cartesian frame, directions in square brackets are the nearest short multiples of its vectors, within 8°, and k-points are fractions of its reciprocal vectors.

```
   10.8467    -0.0501     0.0363
    2.9511    11.8082     0.0326
    1.4505     1.6906    15.7186
```

The density was found in r²SCAN without spin–orbit coupling, in VASP, with plane waves to 500 eV on a 3×3×2 mesh. rVV10, which serves the forces, is left out.

VASP printed these iterations, with the energy, its change and the residuals:

```
       N       E                     dE             d eps       ncg     rms          rms(c)
DAV:   1    -0.106905186666E+04   -0.10691E+04   -0.11417E+01  7980   0.943E+00    0.560E+00
DAV:   2    -0.106891451051E+04    0.13736E+00   -0.99866E-01 10575   0.330E+00    0.342E+00
DAV:   3    -0.106887867542E+04    0.35835E-01   -0.42913E-01  9810   0.175E+00    0.275E+00
DAV:   4    -0.106887968152E+04   -0.10061E-02   -0.53679E-02  9630   0.544E-01    0.276E+00
DAV:   5    -0.106887768015E+04    0.20014E-02   -0.17832E-02 10995   0.112E+00    0.111E+00
DAV:   6    -0.106887841806E+04   -0.73791E-03   -0.14081E-02  9705   0.308E-01    0.120E+00
DAV:   7    -0.106887595804E+04    0.24600E-02   -0.54436E-03 10740   0.656E-01    0.855E-01
DAV:   8    -0.106887609313E+04   -0.13509E-03   -0.50890E-03 10875   0.196E-01    0.446E-01
DAV:   9    -0.106887622954E+04   -0.13641E-03   -0.14031E-04  4800   0.152E-01    0.426E-01
DAV:  10    -0.106887621168E+04    0.17865E-04   -0.19216E-04  4725   0.110E-01    0.620E-02
DAV:  11    -0.106887615582E+04    0.55857E-04   -0.22796E-04  5070   0.130E-01    0.143E-01
DAV:  12    -0.106887616434E+04   -0.85162E-05   -0.19779E-04  4200   0.883E-02    0.134E-01
DAV:  13    -0.106887617323E+04   -0.88911E-05   -0.12287E-04  4050   0.673E-02    0.124E-01
DAV:  14    -0.106887617814E+04   -0.49118E-05   -0.78105E-05  4050   0.694E-02
   1 F= -.10688762E+04 E0= -.10688762E+04  d E =-.470220E-25
```

Transport needs the bands' slopes within a few kT of each edge, which a uniform mesh smooths over where a valley is narrow. So the levels were found on a 4×4×4 mesh. No band bends sharply enough near an edge to need a finer spacing there. The mesh has 36 distinct k-points. 18 valence and 30 conduction bands come within 1.2 eV of the edges, and BoltzTraP2 fitted each by a Fourier series that reaches 116 Å in real space. The density, the levels and the fit took 5064 s on 60 CPUs (AMD EPYC).

These are the levels in eV that VASP returned at those k-points, beginning with the nearest to either edge. V1 is the highest valence level and C1 the lowest conduction level.

| k | V3 | V2 | V1 | C1 | C2 | C3 |
| --- | --- | --- | --- | --- | --- | --- |
| (0, 0.5, 0.5) | −0.2279 | −0.1048 | 0.0765 | 3.2133 | 3.3752 | 3.4290 |
| (0.5, 0.5, 0.5) | −0.2162 | −0.1128 | 0.0796 | 3.2650 | 3.3317 | 3.3557 |
| (0.5, 0.5, 0.25) | −0.2146 | −0.1129 | 0.0786 | 3.2633 | 3.3233 | 3.3534 |
| (0.5, 0.25, 0.5) | −0.2210 | −0.1113 | 0.0784 | 3.2744 | 3.3253 | 3.3711 |
| (0.25, −0.25, 0.5) | −0.2284 | −0.1075 | 0.0780 | 3.2619 | 3.3576 | 3.3815 |
| (0.5, 0.25, 0.25) | −0.2206 | −0.1120 | 0.0780 | 3.2725 | 3.3284 | 3.3706 |
| (0.25, 0.5, 0.25) | −0.2218 | −0.1087 | 0.0779 | 3.2456 | 3.3370 | 3.3800 |
| (0.25, 0.5, 0.5) | −0.2225 | −0.1089 | 0.0779 | 3.2399 | 3.3522 | 3.3908 |
| (0.5, 0.5, 0) | −0.2129 | −0.1131 | 0.0776 | 3.2620 | 3.3112 | 3.3579 |
| (0.25, −0.25, −0.25) | −0.2301 | −0.1073 | 0.0775 | 3.2569 | 3.3503 | 3.3858 |
| (0.5, 0, 0.5) | −0.2259 | −0.1105 | 0.0773 | 3.2859 | 3.3125 | 3.4037 |
| (0.5, 0.25, −0.25) | −0.2210 | −0.1098 | 0.0772 | 3.2718 | 3.3393 | 3.3627 |
| (0.5, 0.25, 0) | −0.2205 | −0.1105 | 0.0769 | 3.2706 | 3.3418 | 3.3609 |
| (0.5, 0, 0.25) | −0.2270 | −0.1094 | 0.0768 | 3.2815 | 3.3237 | 3.4138 |
| (0.25, 0, −0.25) | −0.2263 | −0.1053 | 0.0766 | 3.2823 | 3.3786 | 3.4160 |
| (0.25, 0.25, 0.25) | −0.2178 | −0.1081 | 0.0766 | 3.2716 | 3.3682 | 3.3945 |
| (0, 0.25, 0.25) | −0.2274 | −0.1029 | 0.0765 | 3.2542 | 3.3663 | 3.4365 |
| (0, 0, 0) | −0.2251 | −0.1006 | 0.0764 | 3.2833 | 3.3896 | 3.4134 |
| (0.25, 0.25, 0) | −0.2183 | −0.1074 | 0.0764 | 3.2709 | 3.3743 | 3.3904 |
| (0.5, 0, 0) | −0.2279 | −0.1085 | 0.0764 | 3.2794 | 3.3315 | 3.4259 |
| (0.25, 0, 0) | −0.2259 | −0.1052 | 0.0761 | 3.2799 | 3.3801 | 3.4054 |
| (0.25, −0.25, 0.25) | −0.2275 | −0.1064 | 0.0761 | 3.2625 | 3.3522 | 3.3774 |
| (0.25, 0.5, 0) | −0.2213 | −0.1086 | 0.0760 | 3.2448 | 3.3288 | 3.3727 |
| (0.25, 0.5, −0.25) | −0.2221 | −0.1089 | 0.0760 | 3.2390 | 3.3420 | 3.3864 |
| (0, 0.5, 0.25) | −0.2285 | −0.1043 | 0.0757 | 3.2221 | 3.3691 | 3.4174 |
| (0.25, −0.25, 0) | −0.2291 | −0.1062 | 0.0757 | 3.2577 | 3.3437 | 3.3817 |
| (0, 0.25, 0) | −0.2272 | −0.1025 | 0.0756 | 3.2608 | 3.3735 | 3.4135 |
| (0.25, 0, 0.5) | −0.2233 | −0.1063 | 0.0754 | 3.2890 | 3.3765 | 3.4006 |
| (0, 0.25, 0.5) | −0.2256 | −0.1030 | 0.0752 | 3.2573 | 3.3751 | 3.4428 |
| (0, 0, 0.25) | −0.2237 | −0.1007 | 0.0751 | 3.2901 | 3.3913 | 3.4266 |
| (0.25, 0.25, 0.5) | −0.2178 | −0.1074 | 0.0751 | 3.2707 | 3.3716 | 3.4008 |
| (0, 0.5, 0) | −0.2290 | −0.1039 | 0.0749 | 3.2320 | 3.3698 | 3.3952 |
| (0.25, 0, 0.25) | −0.2230 | −0.1062 | 0.0749 | 3.2862 | 3.3805 | 3.3941 |
| (0.25, 0.25, −0.25) | −0.2183 | −0.1067 | 0.0748 | 3.2705 | 3.3719 | 3.4009 |
| (0, 0.25, −0.25) | −0.2254 | −0.1025 | 0.0742 | 3.2644 | 3.3822 | 3.4220 |
| (0, 0, 0.5) | −0.2223 | −0.1009 | 0.0739 | 3.2965 | 3.3970 | 3.4469 |

BoltzTraP2 returned 0.0796 eV for the valence band's top and 3.2134 eV for the conduction band's bottom. Their difference is a gap of 3.134 eV, against 3.116 eV in the run that relaxed the cell, which had rVV10 and other settings. A semilocal gap is too narrow, and a hybrid functional widens it by mixing in exact exchange. In separate runs in our DFT code, the dielectric-dependent hybrid of r²SCAN made this state's gap 2.238 eV wider than r²SCAN did, so for transport the two sides were moved that much further apart. That matters only for carriers that heat excites across it, and leaves the masses as they are.

A series can swing between its points, so 36 further k-points beside the edges were calculated and kept out of the fit:

| k | V1 calculated | V1 fitted | C1 calculated | C1 fitted |
| --- | --- | --- | --- | --- |
| (0.007, 0.482, −0.011) | 0.0749 | 0.0749 | 3.2323 | 3.2322 |
| (−0.039, 0.487, 0.028) | 0.0749 | 0.0749 | 3.2318 | 3.2319 |
| (−0.024, −0.452, −0.071) | 0.0753 | 0.0752 | 3.2326 | 3.2324 |
| (−0.102, −0.412, 0.057) | 0.0749 | 0.0750 | 3.2414 | 3.2404 |
| (0.007, 0.482, 0.239) | 0.0758 | 0.0758 | 3.2227 | 3.2227 |
| (−0.039, 0.487, 0.278) | 0.0758 | 0.0758 | 3.2197 | 3.2203 |
| (−0.024, −0.452, 0.179) | 0.0749 | 0.0750 | 3.2291 | 3.2292 |
| (−0.102, −0.412, 0.307) | 0.0748 | 0.0750 | 3.2308 | 3.2323 |
| (0.007, 0.482, 0.489) | 0.0765 | 0.0765 | 3.2136 | 3.2137 |
| (−0.039, 0.487, −0.472) | 0.0766 | 0.0766 | 3.2146 | 3.2147 |
| (−0.024, −0.452, 0.429) | 0.0761 | 0.0761 | 3.2168 | 3.2175 |
| (−0.102, −0.412, −0.443) | 0.0765 | 0.0765 | 3.2265 | 3.2281 |
| (0.257, 0.482, 0.239) | 0.0779 | 0.0779 | 3.2474 | 3.2474 |
| (0.211, 0.487, 0.278) | 0.0777 | 0.0777 | 3.2406 | 3.2404 |
| (0.226, −0.452, 0.179) | 0.0770 | 0.0770 | 3.2431 | 3.2431 |
| (0.148, −0.412, 0.307) | 0.0768 | 0.0768 | 3.2352 | 3.2347 |
| (0.257, 0.482, 0.489) | 0.0778 | 0.0779 | 3.2420 | 3.2420 |
| (0.211, 0.487, −0.472) | 0.0772 | 0.0773 | 3.2335 | 3.2341 |
| (0.226, −0.452, 0.429) | 0.0782 | 0.0781 | 3.2379 | 3.2379 |
| (0.148, −0.412, −0.443) | 0.0773 | 0.0773 | 3.2266 | 3.2276 |
| (0.257, 0.482, −0.261) | 0.0760 | 0.0760 | 3.2408 | 3.2408 |
| (0.211, 0.487, −0.222) | 0.0754 | 0.0755 | 3.2354 | 3.2359 |
| (0.226, −0.452, −0.321) | 0.0767 | 0.0768 | 3.2338 | 3.2344 |
| (0.148, −0.412, −0.193) | 0.0758 | 0.0758 | 3.2292 | 3.2311 |
| (−0.493, 0.232, 0.489) | 0.0783 | 0.0784 | 3.2753 | 3.2754 |
| (0.461, 0.237, −0.472) | 0.0778 | 0.0778 | 3.2759 | 3.2760 |
| (0.476, 0.298, 0.429) | 0.0786 | 0.0786 | 3.2722 | 3.2720 |
| (0.398, 0.338, −0.443) | 0.0776 | 0.0776 | 3.2679 | 3.2680 |
| (−0.493, 0.482, 0.239) | 0.0785 | 0.0785 | 3.2631 | 3.2631 |
| (0.461, 0.487, 0.278) | 0.0790 | 0.0789 | 3.2638 | 3.2637 |
| (0.476, −0.452, 0.179) | 0.0781 | 0.0781 | 3.2629 | 3.2628 |
| (0.398, −0.412, 0.307) | 0.0789 | 0.0788 | 3.2608 | 3.2605 |
| (−0.493, 0.482, 0.489) | 0.0796 | 0.0796 | 3.2649 | 3.2650 |
| (0.461, 0.487, −0.472) | 0.0795 | 0.0794 | 3.2642 | 3.2642 |
| (0.476, −0.452, 0.429) | 0.0795 | 0.0795 | 3.2648 | 3.2647 |
| (0.398, −0.412, −0.443) | 0.0793 | 0.0792 | 3.2594 | 3.2591 |

Over all the bands, weighted by how near each level is to its edge, the root mean square miss is 1.6 meV. The series doesn't overshoot the calculated edges.

### Valleys and band edges

A valley is a minimum of a band's distance from the gap. Minima with a barrier of under 15 meV between them count as one valley, which is placed at a point of symmetry if it holds one, and its depth is that of its lowest point. These lie within 0.3 eV of their edge. Copies are those that symmetry makes, less any that are joined in that way, and more copies or bands hold more carriers at the same energy.

| Carriers | k | Depth (eV) | Copies | Bands |
| --- | --- | --- | --- | --- |
| holes | (0.5, 0.5, 0.5) | 0.000 | 1 | 1 |
| holes | (0, 0, 0) | 0.180 | 1 | 1 |
| holes | (0.5, 0.5, 0) | 0.293 | 1 | 1 |
| electrons | (0, 0.5, 0.5) | 0.000 | 1 | 1 |
| electrons | (0.5, 0.5, 0) | 0.098 | 1 | 1 |
| electrons | (0.5, 0.5, 0.5) | 0.137 | 1 | 1 |
| electrons | (0.5, 0, 0.5) | 0.209 | 1 | 1 |
| electrons | (0.5, 0.5, 0.5) | 0.278 | 1 | 1 |

The highest valence band is 0.01 eV wide among the calculated points, and the lowest conduction band 0.08 eV.

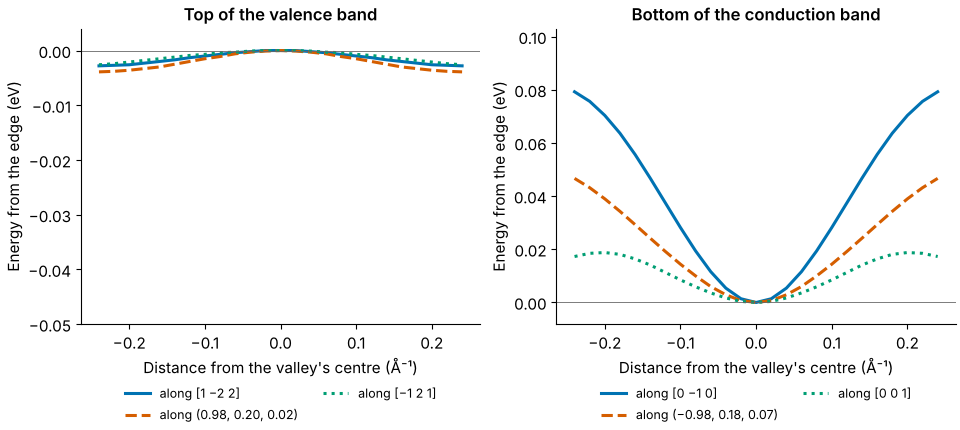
The interpolated bands of KY6AgAuBr21 (F3-1) near each edge, in r²SCAN, along the three principal axes of that side's conductivity. Thick lines are the band at the edge, and thin ones any of the next three that come into view. The two panels have their own scales.

The band at the holes' edge, in eV from that edge, through k = (0.5, 0.5, 0.5):

| Distance (Å⁻¹) | Along [1 −2 2] | Along (0.98, 0.20, 0.02) | Along [−1 2 1] |
| --- | --- | --- | --- |
| −0.24 | −0.0028 | −0.0039 | −0.0026 |
| −0.22 | −0.0027 | −0.0038 | −0.0024 |
| −0.20 | −0.0026 | −0.0036 | −0.0021 |
| −0.18 | −0.0023 | −0.0033 | −0.0018 |
| −0.16 | −0.0020 | −0.0030 | −0.0015 |
| −0.14 | −0.0017 | −0.0025 | −0.0012 |
| −0.12 | −0.0013 | −0.0020 | −0.0009 |
| −0.10 | −0.0010 | −0.0015 | −0.0007 |
| −0.08 | −0.0007 | −0.0011 | −0.0004 |
| −0.06 | −0.0004 | −0.0006 | −0.0003 |
| −0.04 | −0.0002 | −0.0003 | −0.0001 |
| −0.02 | 0.0000 | −0.0001 | 0.0000 |
| 0.00 | 0.0000 | 0.0000 | 0.0000 |
| 0.02 | 0.0000 | −0.0001 | 0.0000 |
| 0.04 | −0.0002 | −0.0003 | −0.0001 |
| 0.06 | −0.0004 | −0.0006 | −0.0003 |
| 0.08 | −0.0007 | −0.0011 | −0.0004 |
| 0.10 | −0.0010 | −0.0015 | −0.0007 |
| 0.12 | −0.0013 | −0.0020 | −0.0009 |
| 0.14 | −0.0017 | −0.0025 | −0.0012 |
| 0.16 | −0.0020 | −0.0030 | −0.0015 |
| 0.18 | −0.0023 | −0.0033 | −0.0018 |
| 0.20 | −0.0026 | −0.0036 | −0.0021 |
| 0.22 | −0.0027 | −0.0038 | −0.0024 |
| 0.24 | −0.0028 | −0.0039 | −0.0026 |

Its rise is its mean move away from the gap at ±0.04 Å⁻¹, and a parabola has m/mₑ = 3.81 eV Å² × k² over that rise. These masses are the fitted series' at this one point, and the next section's average over all the warm carriers. A rise that is smaller than the fit's miss of 1.6 meV gives only a rough one.

| Along | Rise (meV) | Mass (mₑ) |
| --- | --- | --- |
| [1 −2 2] | 0.20 | flat |
| (0.98, 0.20, 0.02) | 0.30 | 20 |
| [−1 2 1] | 0.10 | flat |

The band at the electrons' edge, in eV from that edge, through k = (0, 0.5, 0.5):

| Distance (Å⁻¹) | Along [0 −1 0] | Along (−0.98, 0.18, 0.07) | Along [0 0 1] |
| --- | --- | --- | --- |
| −0.24 | 0.0792 | 0.0466 | 0.0172 |
| −0.22 | 0.0756 | 0.0431 | 0.0184 |
| −0.20 | 0.0703 | 0.0389 | 0.0187 |
| −0.18 | 0.0636 | 0.0342 | 0.0180 |
| −0.16 | 0.0556 | 0.0292 | 0.0163 |
| −0.14 | 0.0467 | 0.0241 | 0.0140 |
| −0.12 | 0.0374 | 0.0191 | 0.0112 |
| −0.10 | 0.0281 | 0.0143 | 0.0084 |
| −0.08 | 0.0193 | 0.0099 | 0.0058 |
| −0.06 | 0.0115 | 0.0059 | 0.0035 |
| −0.04 | 0.0053 | 0.0028 | 0.0016 |
| −0.02 | 0.0013 | 0.0006 | 0.0003 |
| 0.00 | −0.0001 | −0.0001 | −0.0001 |
| 0.02 | 0.0013 | 0.0006 | 0.0003 |
| 0.04 | 0.0053 | 0.0028 | 0.0016 |
| 0.06 | 0.0115 | 0.0059 | 0.0035 |
| 0.08 | 0.0193 | 0.0099 | 0.0058 |
| 0.10 | 0.0281 | 0.0143 | 0.0084 |
| 0.12 | 0.0374 | 0.0191 | 0.0112 |
| 0.14 | 0.0467 | 0.0241 | 0.0140 |
| 0.16 | 0.0556 | 0.0292 | 0.0163 |
| 0.18 | 0.0636 | 0.0342 | 0.0180 |
| 0.20 | 0.0703 | 0.0389 | 0.0187 |
| 0.22 | 0.0756 | 0.0431 | 0.0184 |
| 0.24 | 0.0792 | 0.0466 | 0.0172 |

Its rises and masses are found in the same way.

| Along | Rise (meV) | Mass (mₑ) |
| --- | --- | --- |
| [0 −1 0] | 5.40 | 1.1 |
| (−0.98, 0.18, 0.07) | 2.90 | 2.1 |
| [0 0 1] | 1.70 | 3.6 |

### Effective masses

The mass that counts for conduction averages over every valley and band that the carriers occupy. With one time τ between collisions, σ = ne²τ/m, so the calculated σ/τ and n give the tensor 1/m without any knowledge of τ.

For holes at 300 K, BoltzTraP2 returned these densities and conductivities, with σ/τ in 10¹⁶ S/(m s):

| Fermi level into the band (eV) | Holes per cm³ | xx | xy | xz | yy | yz | zz |
| --- | --- | --- | --- | --- | --- | --- | --- |
| −0.290 | 1.18×10¹⁶ | 0.0000 | 0.0000 | 0.0000 | 0.0000 | 0.0000 | 0.0000 |
| −0.270 | 2.56×10¹⁶ | 0.0000 | 0.0000 | 0.0000 | 0.0000 | 0.0000 | 0.0000 |
| −0.250 | 5.55×10¹⁶ | 0.0001 | 0.0000 | 0.0000 | 0.0001 | −0.0001 | 0.0001 |
| −0.230 | 1.20×10¹⁷ | 0.0002 | 0.0000 | 0.0000 | 0.0001 | −0.0001 | 0.0002 |
| −0.210 | 2.61×10¹⁷ | 0.0005 | 0.0000 | 0.0001 | 0.0003 | −0.0003 | 0.0005 |
| −0.190 | 5.65×10¹⁷ | 0.0010 | 0.0001 | 0.0001 | 0.0007 | −0.0005 | 0.0011 |
| −0.170 | 1.22×10¹⁸ | 0.0022 | 0.0002 | 0.0002 | 0.0015 | −0.0012 | 0.0023 |
| −0.150 | 2.65×10¹⁸ | 0.0047 | 0.0004 | 0.0005 | 0.0032 | −0.0026 | 0.0050 |
| −0.130 | 5.72×10¹⁸ | 0.0101 | 0.0008 | 0.0011 | 0.0069 | −0.0055 | 0.0109 |
| −0.110 | 1.23×10¹⁹ | 0.0217 | 0.0017 | 0.0024 | 0.0147 | −0.0118 | 0.0232 |
| −0.090 | 2.63×10¹⁹ | 0.0456 | 0.0035 | 0.0050 | 0.0309 | −0.0248 | 0.0489 |
| −0.070 | 5.54×10¹⁹ | 0.0930 | 0.0071 | 0.0102 | 0.0631 | −0.0507 | 0.0997 |

Between those rows, the 1.0×10¹⁷ holes per cm³ of a net doping of 10¹⁷ have this σ/τ, in the same unit:

```
    0.000178     0.000014     0.000019
    0.000014     0.000121    -0.000097
    0.000019    -0.000097     0.000191
```

Dividing by ne²/mₑ = 0.2818, also in that unit, gives 1/m in 1/mₑ:

```
    0.00063     0.00005     0.00007
    0.00005     0.00043    -0.00034
    0.00007    -0.00034     0.00068
```

Its principal masses are over 30 along [1 −2 2], over 30 along (0.98, 0.20, 0.02) and over 30 along [−1 2 1]. The conductivity mass of grains side by side is their harmonic mean, 1730 mₑ, which says only that the band is flat and its carriers are localised. The Fermi level lies 0.235 eV from the edge, inside the gap, where one parabolic band of free electrons would hold 2.85×10¹⁵ per cm³. The density-of-states mass is therefore (1.00×10¹⁷/2.85×10¹⁵)^(2/3) = 10.7 mₑ.

With four different tenths of the k-points left out of the fit, though never the two at the edges, the conductivity mass is 1768, 1779, 1731 and 1766. Its largest change, 51 mₑ, is taken as the error from the sampling.

For electrons at 300 K, BoltzTraP2 returned these densities and conductivities, with σ/τ in 10¹⁶ S/(m s):

| Fermi level into the band (eV) | Electrons per cm³ | xx | xy | xz | yy | yz | zz |
| --- | --- | --- | --- | --- | --- | --- | --- |
| −0.250 | 1.16×10¹⁶ | 0.0025 | 0.0009 | −0.0002 | 0.0072 | −0.0002 | 0.0006 |
| −0.230 | 2.51×10¹⁶ | 0.0054 | 0.0019 | −0.0003 | 0.0156 | −0.0003 | 0.0012 |
| −0.210 | 5.44×10¹⁶ | 0.0117 | 0.0041 | −0.0007 | 0.0338 | −0.0007 | 0.0026 |
| −0.190 | 1.18×10¹⁷ | 0.0254 | 0.0088 | −0.0016 | 0.0733 | −0.0016 | 0.0056 |
| −0.170 | 2.55×10¹⁷ | 0.0551 | 0.0191 | −0.0035 | 0.1589 | −0.0034 | 0.0122 |
| −0.150 | 5.53×10¹⁷ | 0.1194 | 0.0415 | −0.0075 | 0.3441 | −0.0074 | 0.0263 |
| −0.130 | 1.20×10¹⁸ | 0.2582 | 0.0897 | −0.0162 | 0.7443 | −0.0159 | 0.0569 |
| −0.110 | 2.59×10¹⁸ | 0.5571 | 0.1937 | −0.0349 | 1.6064 | −0.0342 | 0.1226 |
| −0.090 | 5.59×10¹⁸ | 1.1955 | 0.4162 | −0.0746 | 3.4493 | −0.0731 | 0.2623 |
| −0.070 | 1.20×10¹⁹ | 2.5362 | 0.8855 | −0.1568 | 7.3278 | −0.1536 | 0.5529 |
| −0.050 | 2.54×10¹⁹ | 5.2560 | 1.8458 | −0.3186 | 15.2269 | −0.3116 | 1.1312 |
| −0.030 | 5.28×10¹⁹ | 10.4084 | 3.6949 | −0.6056 | 30.2919 | −0.5909 | 2.1870 |

Between those rows, the 1.0×10¹⁷ electrons per cm³ of a net doping of 10¹⁷ have this σ/τ, in the same unit:

```
    0.021596     0.007500    -0.001359
    0.007500     0.062232    -0.001333
   -0.001359    -0.001333     0.004764
```

Dividing by ne²/mₑ = 0.2818, also in that unit, gives 1/m in 1/mₑ:

```
    0.07664     0.02662    -0.00482
    0.02662     0.22084    -0.00473
   -0.00482    -0.00473     0.01691
```

Its principal masses are 4.4 along [0 1 0], 14 along (0.98, −0.18, −0.07) and over 30 along [0 0 1]. The conductivity mass of grains side by side is their harmonic mean, 9.54 mₑ. The Fermi level lies 0.194 eV from the edge, inside the gap, where one parabolic band of free electrons would hold 1.37×10¹⁶ per cm³. The density-of-states mass is therefore (1.00×10¹⁷/1.37×10¹⁶)^(2/3) = 3.77 mₑ.

With four different tenths of the k-points left out of the fit, though never the two at the edges, the conductivity mass is 9.520, 9.580, 9.560 and 9.544. Its largest change, 0.037 mₑ, is taken as the error from the sampling. BoltzTraP2's four fits and sums, for both carriers, took 14 s on 4 CPUs (AMD EPYC).

Hotter carriers reach further from the edge, where a band is no longer a parabola and other valleys begin:

| Carriers | T (K) | Lightest | Middle | Heaviest | Conductivity mass | Density-of-states mass |
| --- | --- | --- | --- | --- | --- | --- |
| holes | 300 | over 30 | over 30 | over 30 | over 30 | 10.7 |
| holes | 600 | over 30 | over 30 | over 30 | over 30 | 5.69 |
| holes | 900 | over 30 | over 30 | over 30 | over 30 | 4.05 |
| electrons | 300 | 4.43 | 13.9 | over 30 | 9.54 | 3.77 |
| electrons | 600 | 10.1 | 21.4 | over 30 | 19.2 | 3.74 |
| electrons | 900 | 16.7 | 27.5 | over 30 | 28.3 | 3.66 |

### The undoped crystal

A band holds carriers as N = 2(m kT/2πħ²)^(3/2) levels at its edge would, with m the density-of-states mass above. Heat then excites nᵢ = √(N_c N_v) exp(−E_g/2kT) of each kind. The gap is 3.134 + 2.238 = 5.372 eV, with the correction from the dielectric-dependent hybrid of r²SCAN, and is kept at its value for atoms at rest. Hybrids differ in how much exact exchange they mix in, and so in the gap. In the calculation of this polymorph's optics, HSE06 widens it by 3.984 − 3.114 = 0.870 eV. That would multiply nᵢ at 300 K by exp((2.238 − 0.870) eV/2kT), which is about 3.1×10¹¹, and shows how uncertain nᵢ is.

| T (K) | N_c (per cm³) | N_v (per cm³) | E_g/2kT | nᵢ (per cm³) | Fermi level above the valence top (eV) |
| --- | --- | --- | --- | --- | --- |
| 300 | 1.83×10²⁰ | 8.79×10²⁰ | 103.90 | 3.04×10⁻²⁵ | 2.706 |
| 600 | 5.12×10²⁰ | 9.63×10²⁰ | 51.95 | 0.0193 | 2.702 |
| 900 | 9.14×10²⁰ | 1.06×10²¹ | 34.63 | 8.98×10⁵ | 2.692 |

### Limits

A mass's error bar is its largest change when a tenth of the k-points is left out of the fit. That covers the sampling alone, and not the functional or the model. Spin–orbit coupling is left out of F3-1, though heavy elements make up much of a band edge in the run that relaxed the cell, so that side's mass is uncertain. No Boltzmann mobility is given for holes. The holes' conductivity mass is over 3 electron masses, so they would go only about an atomic spacing between collisions, and band transport doesn't describe them. No Boltzmann mobility is given for electrons. The electrons' conductivity mass is over 3 electron masses, so they would go only about an atomic spacing between collisions, and band transport doesn't describe them. Whether the crystal can be doped is a question for its defects.

## Thermoelectric transport in KY6AgAuBr21 (F3-1)

The bands are VASP's, in r²SCAN, with a Hubbard U where the polymorph has one.

The values are those of state F3-1, which stands for the polymorph. The bands, and any rates of scattering, are those of the calculation of the carriers.

### From the bands alone

The Seebeck coefficient S is the mean entropy that a carrier takes with it, over its charge. It depends on how the time between collisions changes with energy, and not on its size, so with few carriers, all of one kind, the bands nearly settle it. Rigid bands are filled to each doping. Two simple models show how much it hangs on the scattering: one time for all carriers, and a rate in proportion to the density of states, as sound waves give. σ/τ is the conductivity for each second of that one time. A mean S is tr(σS)/tr σ, in which each direction counts by its conductivity, so off-diagonal terms can put it outside the three entries shown. The second model's rate can turn the sign of S, which is that model's doing and no prediction. Where heat excites about as many carriers as the doping gives, electrons and holes cancel in S, which then hangs on the gap and on the ratio of their times.

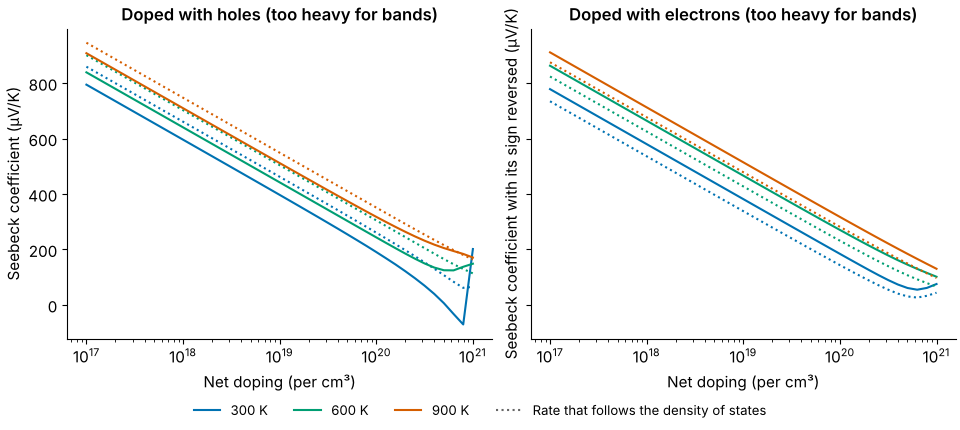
The Seebeck coefficient of KY6AgAuBr21 (F3-1) from its bands alone, for grains side by side. Solid lines give every carrier the same time between collisions, and dotted ones a rate of scattering in proportion to the density of states. Where the carriers are too heavy for bands, the values are only formal.

With holes, which are too heavy for band transport, so that these are formal values, BoltzTraP2's sums give the following, with S in μV/K:

| T (K) | Net doping per cm³ | Fermi level into the band (eV) | S xx | S yy | S zz | Mean S | Mean S in the second model | σ/τ (S/(m s)) |
| --- | --- | --- | --- | --- | --- | --- | --- | --- |
| 300 | 10¹⁷ | −0.235 | +797 | +795 | +793 | +795 | +860 | 1.63×10¹² |
| 300 | 3×10¹⁷ | −0.206 | +702 | +700 | +698 | +700 | +765 | 4.89×10¹² |
| 300 | 10¹⁸ | −0.175 | +599 | +597 | +594 | +596 | +661 | 1.63×10¹³ |
| 300 | 3×10¹⁸ | −0.147 | +504 | +502 | +499 | +501 | +566 | 4.88×10¹³ |
| 300 | 10¹⁹ | −0.115 | +399 | +397 | +395 | +397 | +462 | 1.61×10¹⁴ |
| 300 | 3×10¹⁹ | −0.087 | +303 | +301 | +298 | +301 | +367 | 4.74×10¹⁴ |
| 300 | 10²⁰ | −0.053 | +194 | +191 | +188 | +191 | +261 | 1.46×10¹⁵ |
| 300 | 3×10²⁰ | −0.018 | +81 | +77 | +72 | +76 | +159 | 3.41×10¹⁵ |
| 300 | 10²¹ | +0.098 | +249 | +210 | −97 | +202 | +65 | 2.41×10¹⁵ |
| 600 | 10¹⁷ | −0.474 | +872 | +878 | +806 | +839 | +901 | 9.00×10¹¹ |
| 600 | 3×10¹⁷ | −0.417 | +777 | +783 | +711 | +745 | +806 | 2.70×10¹² |
| 600 | 10¹⁸ | −0.355 | +673 | +679 | +607 | +641 | +703 | 8.99×10¹² |
| 600 | 3×10¹⁸ | −0.298 | +579 | +585 | +512 | +546 | +608 | 2.69×10¹³ |
| 600 | 10¹⁹ | −0.236 | +475 | +481 | +408 | +442 | +504 | 8.93×10¹³ |
| 600 | 3×10¹⁹ | −0.178 | +381 | +388 | +312 | +348 | +409 | 2.64×10¹⁴ |
| 600 | 10²⁰ | −0.112 | +280 | +288 | +204 | +244 | +305 | 8.32×10¹⁴ |
| 600 | 3×10²⁰ | −0.043 | +198 | +210 | +95 | +153 | +209 | 2.12×10¹⁵ |
| 600 | 10²¹ | +0.093 | +150 | +207 | −9 | +149 | +114 | 6.18×10¹⁵ |
| 900 | 10¹⁷ | −0.719 | +932 | +980 | +843 | +908 | +946 | 7.81×10¹¹ |
| 900 | 3×10¹⁷ | −0.634 | +837 | +885 | +748 | +814 | +851 | 2.34×10¹² |
| 900 | 10¹⁸ | −0.540 | +733 | +781 | +644 | +710 | +748 | 7.80×10¹² |
| 900 | 3×10¹⁸ | −0.455 | +639 | +687 | +550 | +615 | +653 | 2.34×10¹³ |
| 900 | 10¹⁹ | −0.361 | +535 | +583 | +446 | +512 | +549 | 7.78×10¹³ |
| 900 | 3×10¹⁹ | −0.275 | +441 | +490 | +351 | +418 | +455 | 2.32×10¹⁴ |
| 900 | 10²⁰ | −0.177 | +340 | +390 | +246 | +318 | +351 | 7.55×10¹⁴ |
| 900 | 3×10²⁰ | −0.077 | +252 | +307 | +152 | +235 | +258 | 2.15×10¹⁵ |
| 900 | 10²¹ | +0.084 | +149 | +218 | +128 | +171 | +164 | 7.86×10¹⁵ |

With four different tenths of the k-points left out of the fit, the mean S at 300 K and 10¹⁹ holes per cm³ is +397.1, +397.2, +397.2 and +397.0.

With electrons, which are too heavy for band transport, so that these are formal values, BoltzTraP2's sums give the following, with S in μV/K:

| T (K) | Net doping per cm³ | Fermi level into the band (eV) | S xx | S yy | S zz | Mean S | Mean S in the second model | σ/τ (S/(m s)) |
| --- | --- | --- | --- | --- | --- | --- | --- | --- |
| 300 | 10¹⁷ | −0.194 | −794 | −775 | −766 | −779 | −735 | 2.95×10¹⁴ |
| 300 | 3×10¹⁷ | −0.166 | −699 | −680 | −671 | −684 | −640 | 8.86×10¹⁴ |
| 300 | 10¹⁸ | −0.135 | −595 | −577 | −568 | −580 | −536 | 2.95×10¹⁵ |
| 300 | 3×10¹⁸ | −0.106 | −501 | −482 | −473 | −486 | −442 | 8.82×10¹⁵ |
| 300 | 10¹⁹ | −0.075 | −398 | −378 | −370 | −382 | −338 | 2.90×10¹⁶ |
| 300 | 3×10¹⁹ | −0.046 | −305 | −283 | −278 | −287 | −245 | 8.42×10¹⁶ |
| 300 | 10²⁰ | −0.012 | −208 | −177 | −184 | −184 | −144 | 2.51×10¹⁷ |
| 300 | 3×10²⁰ | +0.025 | −142 | −76 | −123 | −94 | −59 | 5.50×10¹⁷ |
| 300 | 10²¹ | +0.092 | −135 | −7 | −126 | −75 | −44 | 9.23×10¹⁷ |
| 600 | 10¹⁷ | −0.442 | −904 | −836 | −928 | −863 | −824 | 1.47×10¹⁴ |
| 600 | 3×10¹⁷ | −0.385 | −809 | −742 | −833 | −768 | −730 | 4.40×10¹⁴ |
| 600 | 10¹⁸ | −0.323 | −706 | −638 | −730 | −665 | −626 | 1.47×10¹⁵ |
| 600 | 3×10¹⁸ | −0.266 | −611 | −543 | −635 | −570 | −531 | 4.39×10¹⁵ |
| 600 | 10¹⁹ | −0.203 | −508 | −439 | −532 | −467 | −428 | 1.46×10¹⁶ |
| 600 | 3×10¹⁹ | −0.146 | −414 | −345 | −439 | −372 | −334 | 4.31×10¹⁶ |
| 600 | 10²⁰ | −0.081 | −313 | −241 | −342 | −271 | −232 | 1.37×10¹⁷ |
| 600 | 3×10²⁰ | −0.017 | −224 | −147 | −263 | −182 | −144 | 3.62×10¹⁷ |
| 600 | 10²¹ | +0.073 | −123 | −62 | −190 | −102 | −66 | 8.95×10¹⁷ |
| 900 | 10¹⁷ | −0.707 | −934 | −882 | −996 | −911 | −876 | 9.95×10¹³ |
| 900 | 3×10¹⁷ | −0.622 | −839 | −787 | −901 | −817 | −781 | 2.99×10¹⁴ |
| 900 | 10¹⁸ | −0.529 | −735 | −683 | −797 | −713 | −677 | 9.95×10¹⁴ |
| 900 | 3×10¹⁸ | −0.443 | −640 | −588 | −703 | −618 | −583 | 2.98×10¹⁵ |
| 900 | 10¹⁹ | −0.350 | −537 | −485 | −599 | −515 | −479 | 9.92×10¹⁵ |
| 900 | 3×10¹⁹ | −0.264 | −442 | −390 | −505 | −420 | −385 | 2.95×10¹⁶ |
| 900 | 10²⁰ | −0.168 | −339 | −287 | −403 | −318 | −282 | 9.59×10¹⁶ |
| 900 | 3×10²⁰ | −0.077 | −244 | −194 | −312 | −226 | −190 | 2.68×10¹⁷ |
| 900 | 10²¹ | +0.039 | −135 | −100 | −215 | −130 | −97 | 7.29×10¹⁷ |

With four different tenths of the k-points left out of the fit, the mean S at 300 K and 10¹⁹ electrons per cm³ is −381.5, −381.0, −381.6 and −381.0.

### Limits

The error bar on a Seebeck coefficient from the bands alone is its largest change when a tenth of the k-points is left out of the fit. That covers the sampling alone, and not the functional or the model. Spin–orbit coupling is left out of F3-1, though heavy elements make up much of a band edge in the run that relaxed the cell, so that side's mass is uncertain. No power factor is given for holes. The holes' conductivity mass is over 3 electron masses, so they would go only about an atomic spacing between collisions, and band transport doesn't describe them. No power factor is given for electrons. The electrons' conductivity mass is over 3 electron masses, so they would go only about an atomic spacing between collisions, and band transport doesn't describe them. The holes are so heavy that they may hop, and the Seebeck coefficient of a band then doesn't apply. The electrons are so heavy that they may hop, and the Seebeck coefficient of a band then doesn't apply. The bands are taken as rigid, and as they are at 0 K. Whether the crystal can be doped so far, or survives these temperatures, isn't decided here.
